# Simulated properties of In3Ag3N4O16, polymorph S7

The nominal charges in In3Ag3N4O16 are In +3, Ag +1, N +5 and O -2. A structure search gave the polymorphs and their orderings their names. “The learned potential” is the interatomic potential of that search. Our DFT code, like VASP, is a plane-wave DFT code. These logs supplement a report on the compound, whose other calculations supply the inputs that aren't derived here.

S7, an ordered state, as relaxed in r²SCAN+rVV10 with no U, in fractional coordinates:
P1; a 6.793, b 9.426, c 10.408, α 83.7, β 81.0, γ 78.9
In 0.086 0.262 0.592
In 0.751 0.550 0.638
In 0.922 0.907 0.619
In 0.592 0.269 0.555
In 0.249 0.547 0.654
In 0.424 0.906 0.613
Ag 0.885 0.457 0.281
Ag 0.037 0.354 0.938
Ag 0.542 0.925 0.110
Ag 0.317 0.456 0.283
Ag 0.558 0.359 0.926
Ag 0.966 0.913 0.120
N 0.153 0.161 0.228
N 0.198 0.611 0.007
N 0.376 0.087 0.849
N 0.981 0.728 0.384
N 0.649 0.175 0.249
N 0.693 0.612 0.016
N 0.883 0.078 0.855
N 0.476 0.724 0.377
O 0.127 0.622 0.903
O 0.704 0.768 0.644
O 0.920 0.708 0.281
O 0.142 0.045 0.585
O 0.210 0.034 0.195
O 0.000 0.852 0.404
O 0.245 0.483 0.065
O 0.741 0.705 0.077
O 0.878 0.949 0.838
O 0.446 0.115 0.946
O 0.005 0.442 0.722
O 0.029 0.249 0.165
O 0.025 0.620 0.464
O 0.837 0.373 0.508
O 0.303 0.192 0.774
O 0.215 0.201 0.322
O 0.622 0.643 0.913
O 0.207 0.765 0.644
O 0.410 0.704 0.277
O 0.640 0.050 0.586
O 0.748 0.058 0.286
O 0.492 0.850 0.398
O 0.723 0.481 0.066
O 0.226 0.717 0.058
O 0.378 0.958 0.830
O 0.940 0.106 0.956
O 0.520 0.436 0.711
O 0.575 0.192 0.145
O 0.531 0.616 0.456
O 0.312 0.378 0.515
O 0.828 0.180 0.773
O 0.622 0.282 0.319
In has 4 to 6 O at 2.01–2.42 Å (uncounted ones from 2.52); Ag has 4 to 7 O at 2.27–2.82 Å (uncounted ones from 2.76); N has 3 O at 1.23–1.29 Å.
By those neighbours, the In polyhedra share corners and edges with one another and form sheets; the Ag polyhedra share corners and edges with one another and form sheets; no two N share an anion. All the bonds between cations and anions together form a three-dimensional network.

A calculation below may use another cell or other axes, or relax the structure again.

## Charges and bonding of In3Ag3N4O16 in polymorph S7

It is one ordered structure, in space group P1.

Bader's analysis divides space at the surfaces across which the electron density has no gradient, so that each nucleus has a basin. The basins were found in the density of all electrons, rebuilt from the projector-augmented waves, with the weights of Yu and Trinkle in critic2. The smooth valence density was then added up in them, since a grid can't resolve the cusps at the nuclei.

The cell has 52 atoms, and these vectors in Å, which fix the axes x, y and z and all fractional coordinates: a₁ = (6.7929, 0.0127, 0.0149); a₂ = (1.8015, 9.2526, 0.0284); a₃ = (1.6099, 0.8212, 10.2503). The density is that of r²SCAN+rVV10 in VASP at 600 eV, on a 3×2×2 mesh of k-points, and is tabulated on a grid of 100×144×150 points.

```
       N       E                     dE             d eps       ncg     rms          rms(c)
DAV:   1    -0.539668840719E+03   -0.53967E+03   -0.10375E+01  7352   0.250E+01    0.416E+00
DAV:   2    -0.539636476733E+03    0.32364E-01   -0.10738E+00  8256   0.102E+01    0.353E+00
DAV:   3    -0.539652745671E+03   -0.16269E-01   -0.26375E-01  8256   0.398E+00    0.261E+00
DAV:   4    -0.539660380474E+03   -0.76348E-02   -0.58209E-02  8080   0.245E+00    0.414E-01
DAV:   5    -0.539657759682E+03    0.26208E-02   -0.16437E-02  8008   0.125E+00    0.281E-01
DAV:   6    -0.539658287947E+03   -0.52826E-03   -0.56648E-03  8320   0.495E-01    0.113E-01
DAV:   7    -0.539658385410E+03   -0.97463E-04   -0.11527E-03  7768   0.269E-01    0.677E-02
DAV:   8    -0.539658397996E+03   -0.12587E-04   -0.29440E-04  5488   0.135E-01    0.305E-02
DAV:   9    -0.539658412328E+03   -0.14332E-04   -0.10609E-04  4304   0.106E-01
   1 F= -.53965841E+03 E0= -.53965841E+03  d E =-.462263E-11
```

This is critic2's table, with the atoms in order of atomic number. Volumes are in bohr³, each of 0.14818 Å³. The last column has the valence electrons in each basin, and the columns cp, ncp and mult, which label the sites, aren't used. Nor are Pop and Lap, the sums of the whole density and its Laplacian, which the cusps spoil.

```
* Integrated atomic properties
# Integrable properties 1 to 4
# Id   cp   ncp   Name  Z   mult     Volume            Pop             Lap          electrons
  1    1    1      N    7   --   3.80181004E+01  6.02748380E+00  2.90962494E-02  4.02881713E+00
  2    2    2      N    7   --   3.63311956E+01  6.11698859E+00 -3.75223509E-02  4.03780710E+00
  3    3    3      N    7   --   3.58286825E+01  5.99492722E+00  1.84141311E-01  4.02418953E+00
  4    4    4      N    7   --   3.51177005E+01  6.02712938E+00  4.95685417E-02  4.02628793E+00
  5    5    5      N    7   --   3.53838042E+01  6.03119858E+00 -5.21523859E-02  4.02289071E+00
  6    6    6      N    7   --   3.65390659E+01  6.01766914E+00  5.66768045E-03  4.03763415E+00
  7    7    7      N    7   --   3.53124324E+01  6.02600290E+00  1.62352808E-01  4.03659837E+00
  8    8    8      N    7   --   3.57811941E+01  6.00648139E+00  8.05634737E-02  4.03091700E+00
  9    9    9      O    8   --   9.73321357E+01  8.52731047E+00  6.89850878E-01  6.57914564E+00
  10   10   10     O    8   --   1.01557838E+02  9.17595693E+00  1.18589445E+00  7.22727916E+00
  11   11   11     O    8   --   7.75134283E+01  8.63497600E+00 -1.34231921E+00  6.54763331E+00
  12   12   12     O    8   --   1.02396122E+02  9.20130543E+00  2.64320750E-01  7.22722089E+00
  13   13   13     O    8   --   8.49153523E+01  8.68017272E+00 -4.71532094E-03  6.58897437E+00
  14   14   14     O    8   --   8.67700000E+01  8.54121505E+00 -2.47082627E-02  6.56142874E+00
  15   15   15     O    8   --   7.86900517E+01  8.58547048E+00  1.52491938E-01  6.62859782E+00
  16   16   16     O    8   --   8.23695277E+01  8.55342387E+00 -1.66130617E-01  6.58499950E+00
  17   17   17     O    8   --   9.69476466E+01  8.54638912E+00 -6.38070910E-01  6.57310819E+00
  18   18   18     O    8   --   8.03582005E+01  8.53070295E+00  2.60935970E-01  6.56201677E+00
  19   19   19     O    8   --   8.71795648E+01  9.17826978E+00 -2.19218053E-01  7.21922824E+00
  20   20   20     O    8   --   7.92021428E+01  8.63019172E+00  1.61109571E-02  6.60118178E+00
  21   21   21     O    8   --   7.59365340E+01  8.60935417E+00 -8.56923163E-02  6.65683337E+00
  22   22   22     O    8   --   8.66303838E+01  9.21157221E+00 -1.93258424E-01  7.21632151E+00
  23   23   23     O    8   --   7.84807286E+01  8.63609603E+00  1.35701913E-01  6.65175689E+00
  24   24   24     O    8   --   9.27036963E+01  8.54889333E+00 -1.10964349E-02  6.57919721E+00
  25   25   25     O    8   --   1.00853556E+02  8.56075783E+00  8.39361414E-01  6.54086865E+00
  26   26   26     O    8   --   1.01937131E+02  9.20403456E+00  1.61892287E-01  7.22878616E+00
  27   27   27     O    8   --   8.45058867E+01  8.50561904E+00 -2.92507269E-01  6.53175007E+00
  28   28   28     O    8   --   1.03084153E+02  9.33154981E+00  2.85107065E-01  7.23432950E+00
  29   29   29     O    8   --   8.84953931E+01  8.56036404E+00 -8.54590722E-03  6.53726387E+00
  30   30   30     O    8   --   9.18435160E+01  8.56346344E+00  4.32286880E-01  6.58949843E+00
  31   31   31     O    8   --   7.98449043E+01  8.62734574E+00  4.56723617E-02  6.61674476E+00
  32   32   32     O    8   --   9.05014359E+01  8.51210406E+00  5.98530297E-02  6.54982559E+00
  33   33   33     O    8   --   9.90826387E+01  8.55880702E+00 -4.06218902E-01  6.57137569E+00
  34   34   34     O    8   --   7.97754160E+01  8.53716549E+00 -1.06428173E+00  6.55474743E+00
  35   35   35     O    8   --   8.89870448E+01  9.20503738E+00  2.93697179E-01  7.21790569E+00
  36   36   36     O    8   --   8.27083016E+01  8.53732084E+00  6.08294765E-02  6.57241315E+00
  37   37   37     O    8   --   8.12620642E+01  8.66131966E+00  9.90987216E-02  6.66459460E+00
  38   38   38     O    8   --   8.33141897E+01  9.18043143E+00  1.40634021E-01  7.20777341E+00
  39   39   39     O    8   --   7.83373705E+01  8.73448432E+00 -1.49003512E-01  6.63834727E+00
  40   40   40     O    8   --   7.85223850E+01  8.67218231E+00 -7.57848876E-02  6.65769945E+00
  41   41   41     Ag   47  --   1.21475886E+02  4.46528181E+01  2.00085565E+00  1.82570711E+01
  42   42   42     Ag   47  --   1.20128760E+02  4.47138349E+01  8.35262149E-01  1.82482249E+01
  43   43   43     Ag   47  --   1.27723821E+02  4.45894151E+01  1.29411968E+00  1.82244394E+01
  44   44   44     Ag   47  --   1.21909478E+02  4.44536248E+01 -6.41604815E-01  1.82595005E+01
  45   45   45     Ag   47  --   1.22260232E+02  4.50336482E+01 -1.99759104E+00  1.82565831E+01
  46   46   46     Ag   47  --   1.20131489E+02  4.45779717E+01 -1.26348905E+00  1.82121130E+01
  47   47   47     In   49  --   8.50098108E+01  4.54086287E+01 -2.69492431E-01  1.10802793E+01
  48   48   48     In   49  --   8.64984813E+01  4.68986063E+01 -1.27240080E+00  1.10874696E+01
  49   49   49     In   49  --   8.48670830E+01  4.56559861E+01  9.91555208E-01  1.10073797E+01
  50   50   50     In   49  --   9.03605171E+01  4.57884284E+01 -3.36250671E-01  1.11011379E+01
  51   51   51     In   49  --   8.75357856E+01  4.95929865E+01 -2.41060426E-01  1.10941989E+01
  52   52   52     In   49  --   8.53563266E+01  4.53081017E+01  3.61936747E-02  1.10076162E+01
------------------------------------------------------------------------------------------------
  Sum                            4.34360859E+03  8.74665219E+02 -7.69385250E-12  4.24000002E+02
```

critic2 took 6.8 s, reading the grids included, with 16 threads (Intel(R) Xeon(R) Processor).

The basins hold 424.000 of the cell's 424 valence electrons, and fill 643.66 of its 643.66 Å³. An atom's charge is the valence count that the calculation gives it, less the electrons N in its basin. Its radius is that of a sphere of the basin's volume.

| Site | Atoms | Fractional position | Valence | N | Charge (e) | Volume (Å³) | Radius (Å) |
| --- | --- | --- | --- | --- | --- | --- | --- |
| In1 | 1 | 0.086 0.262 0.592 | 13 | 11.080 | +1.920 | 12.60 | 1.44 |
| In2 | 1 | 0.751 0.550 0.638 | 13 | 11.088 | +1.912 | 12.82 | 1.45 |
| In3 | 1 | 0.922 0.907 0.619 | 13 | 11.007 | +1.993 | 12.58 | 1.44 |
| In4 | 1 | 0.592 0.269 0.555 | 13 | 11.101 | +1.899 | 13.39 | 1.47 |
| In5 | 1 | 0.249 0.547 0.654 | 13 | 11.094 | +1.906 | 12.97 | 1.46 |
| In6 | 1 | 0.424 0.906 0.613 | 13 | 11.008 | +1.992 | 12.65 | 1.45 |
| Ag1 | 1 | 0.885 0.457 0.281 | 19 | 18.257 | +0.743 | 18.00 | 1.63 |
| Ag2 | 1 | 0.037 0.354 0.938 | 19 | 18.248 | +0.752 | 17.80 | 1.62 |
| Ag3 | 1 | 0.542 0.925 0.110 | 19 | 18.224 | +0.776 | 18.93 | 1.65 |
| Ag4 | 1 | 0.317 0.456 0.283 | 19 | 18.259 | +0.741 | 18.07 | 1.63 |
| Ag5 | 1 | 0.558 0.359 0.926 | 19 | 18.257 | +0.743 | 18.12 | 1.63 |
| Ag6 | 1 | 0.966 0.913 0.120 | 19 | 18.212 | +0.788 | 17.80 | 1.62 |
| N1 | 1 | 0.153 0.161 0.228 | 5 | 4.029 | +0.971 | 5.63 | 1.10 |
| N2 | 1 | 0.198 0.611 0.007 | 5 | 4.038 | +0.962 | 5.38 | 1.09 |
| N3 | 1 | 0.376 0.087 0.849 | 5 | 4.024 | +0.976 | 5.31 | 1.08 |
| N4 | 1 | 0.981 0.728 0.384 | 5 | 4.026 | +0.974 | 5.20 | 1.08 |
| N5 | 1 | 0.649 0.175 0.249 | 5 | 4.023 | +0.977 | 5.24 | 1.08 |
| N6 | 1 | 0.693 0.612 0.016 | 5 | 4.038 | +0.962 | 5.41 | 1.09 |
| N7 | 1 | 0.883 0.078 0.855 | 5 | 4.037 | +0.963 | 5.23 | 1.08 |
| N8 | 1 | 0.476 0.724 0.377 | 5 | 4.031 | +0.969 | 5.30 | 1.08 |
| O1 | 1 | 0.127 0.622 0.903 | 6 | 6.579 | -0.579 | 14.42 | 1.51 |
| O2 | 1 | 0.704 0.768 0.644 | 6 | 7.227 | -1.227 | 15.05 | 1.53 |
| O3 | 1 | 0.920 0.708 0.281 | 6 | 6.548 | -0.548 | 11.49 | 1.40 |
| O4 | 1 | 0.142 0.045 0.585 | 6 | 7.227 | -1.227 | 15.17 | 1.54 |
| O5 | 1 | 0.210 0.034 0.195 | 6 | 6.589 | -0.589 | 12.58 | 1.44 |
| O6 | 1 | 0.000 0.852 0.404 | 6 | 6.561 | -0.561 | 12.86 | 1.45 |
| O7 | 1 | 0.245 0.483 0.065 | 6 | 6.629 | -0.629 | 11.66 | 1.41 |
| O8 | 1 | 0.741 0.705 0.077 | 6 | 6.585 | -0.585 | 12.21 | 1.43 |
| O9 | 1 | 0.878 0.949 0.838 | 6 | 6.573 | -0.573 | 14.37 | 1.51 |
| O10 | 1 | 0.446 0.115 0.946 | 6 | 6.562 | -0.562 | 11.91 | 1.42 |
| O11 | 1 | 0.005 0.442 0.722 | 6 | 7.219 | -1.219 | 12.92 | 1.46 |
| O12 | 1 | 0.029 0.249 0.165 | 6 | 6.601 | -0.601 | 11.74 | 1.41 |
| O13 | 1 | 0.025 0.620 0.464 | 6 | 6.657 | -0.657 | 11.25 | 1.39 |
| O14 | 1 | 0.837 0.373 0.508 | 6 | 7.216 | -1.216 | 12.84 | 1.45 |
| O15 | 1 | 0.303 0.192 0.774 | 6 | 6.652 | -0.652 | 11.63 | 1.41 |
| O16 | 1 | 0.215 0.201 0.322 | 6 | 6.579 | -0.579 | 13.74 | 1.49 |
| O17 | 1 | 0.622 0.643 0.913 | 6 | 6.541 | -0.541 | 14.95 | 1.53 |
| O18 | 1 | 0.207 0.765 0.644 | 6 | 7.229 | -1.229 | 15.11 | 1.53 |
| O19 | 1 | 0.410 0.704 0.277 | 6 | 6.532 | -0.532 | 12.52 | 1.44 |
| O20 | 1 | 0.640 0.050 0.586 | 6 | 7.234 | -1.234 | 15.28 | 1.54 |
| O21 | 1 | 0.748 0.058 0.286 | 6 | 6.537 | -0.537 | 13.11 | 1.46 |
| O22 | 1 | 0.492 0.850 0.398 | 6 | 6.590 | -0.590 | 13.61 | 1.48 |
| O23 | 1 | 0.723 0.481 0.066 | 6 | 6.617 | -0.617 | 11.83 | 1.41 |
| O24 | 1 | 0.226 0.717 0.058 | 6 | 6.550 | -0.550 | 13.41 | 1.47 |
| O25 | 1 | 0.378 0.958 0.830 | 6 | 6.571 | -0.571 | 14.68 | 1.52 |
| O26 | 1 | 0.940 0.106 0.956 | 6 | 6.555 | -0.555 | 11.82 | 1.41 |
| O27 | 1 | 0.520 0.436 0.711 | 6 | 7.218 | -1.218 | 13.19 | 1.47 |
| O28 | 1 | 0.575 0.192 0.145 | 6 | 6.572 | -0.572 | 12.26 | 1.43 |
| O29 | 1 | 0.531 0.616 0.456 | 6 | 6.665 | -0.665 | 12.04 | 1.42 |
| O30 | 1 | 0.312 0.378 0.515 | 6 | 7.208 | -1.208 | 12.35 | 1.43 |
| O31 | 1 | 0.828 0.180 0.773 | 6 | 6.638 | -0.638 | 11.61 | 1.40 |
| O32 | 1 | 0.622 0.282 0.319 | 6 | 6.658 | -0.658 | 11.64 | 1.41 |

For an error bar the charges were found again in r²SCAN with lighter settings: 500 eV, a 2×2×1 mesh, a grid of 80×120×128 points and no rVV10.

```
* Integrated atomic properties
# Integrable properties 1 to 4
# Id   cp   ncp   Name  Z   mult     Volume            Pop             Lap          electrons
  1    1    1      N    7   --   3.78252323E+01  6.00102140E+00  2.12031441E-03  4.01343310E+00
  2    2    2      N    7   --   3.62476983E+01  6.05790322E+00 -5.03189611E-02  4.02166779E+00
  3    3    3      N    7   --   3.57798417E+01  5.99260070E+00  6.80242296E-02  4.00809288E+00
  4    4    4      N    7   --   3.51084194E+01  5.97012428E+00  1.99367976E-02  4.01082456E+00
  5    5    5      N    7   --   3.52189835E+01  6.15444249E+00 -4.93710418E-02  4.00995115E+00
  6    6    6      N    7   --   3.64959473E+01  5.98587960E+00  1.03772839E-02  4.02483783E+00
  7    7    7      N    7   --   3.52902406E+01  5.97049276E+00  7.65897871E-02  4.02152556E+00
  8    8    8      N    7   --   3.57556614E+01  6.09843279E+00 -3.09427057E-01  4.01632740E+00
  9    9    9      O    8   --   9.75924678E+01  8.55276374E+00  2.84561219E-01  6.58571611E+00
  10   10   10     O    8   --   1.01406958E+02  9.16765351E+00 -2.84052981E+00  7.22817053E+00
  11   11   11     O    8   --   7.75694671E+01  8.57287728E+00  2.48983877E+00  6.55507040E+00
  12   12   12     O    8   --   1.02281996E+02  9.17142540E+00 -4.94437752E-01  7.22818390E+00
  13   13   13     O    8   --   8.47100910E+01  8.78694219E+00  1.90727511E-01  6.59452320E+00
  14   14   14     O    8   --   8.69410503E+01  8.61711107E+00 -2.12280349E-01  6.56632067E+00
  15   15   15     O    8   --   7.87321658E+01  8.59302844E+00 -6.44006869E-01  6.63148528E+00
  16   16   16     O    8   --   8.23849979E+01  8.59386826E+00  4.20989844E-01  6.59361677E+00
  17   17   17     O    8   --   9.73472420E+01  8.59861293E+00 -7.81472877E-01  6.57988495E+00
  18   18   18     O    8   --   8.04424642E+01  8.57562737E+00  7.84270012E-01  6.56990992E+00
  19   19   19     O    8   --   8.71884549E+01  9.15985446E+00 -5.32809460E-01  7.22171607E+00
  20   20   20     O    8   --   7.92647508E+01  8.62628947E+00 -8.92329892E-01  6.60611848E+00
  21   21   21     O    8   --   7.58699590E+01  8.60691292E+00  1.89270956E-01  6.66018609E+00
  22   22   22     O    8   --   8.65285578E+01  9.40756399E+00  5.22212346E-01  7.21747149E+00
  23   23   23     O    8   --   7.84404289E+01  8.74858431E+00  1.98896188E-02  6.65414041E+00
  24   24   24     O    8   --   9.30078198E+01  8.63254446E+00  1.29161531E-02  6.58524338E+00
  25   25   25     O    8   --   1.01130115E+02  8.60767032E+00 -4.03620010E-01  6.54439630E+00
  26   26   26     O    8   --   1.01802888E+02  9.15209256E+00 -8.80604959E-01  7.22991668E+00
  27   27   27     O    8   --   8.44837290E+01  8.45539603E+00 -5.70859746E-01  6.53595192E+00
  28   28   28     O    8   --   1.02982669E+02  9.39507501E+00 -1.80721007E+00  7.23584848E+00
  29   29   29     O    8   --   8.86041481E+01  8.53495501E+00 -1.63188267E-02  6.54395205E+00
  30   30   30     O    8   --   9.20730469E+01  8.63781551E+00 -5.86551115E-01  6.59588907E+00
  31   31   31     O    8   --   7.98636304E+01  8.56680542E+00 -1.97481640E-01  6.61943488E+00
  32   32   32     O    8   --   9.05642446E+01  8.57384219E+00  3.38279136E-02  6.55912798E+00
  33   33   33     O    8   --   9.92827837E+01  8.59146340E+00 -3.86155501E-01  6.57810511E+00
  34   34   34     O    8   --   7.98623638E+01  8.50572044E+00 -2.16961106E-01  6.56295953E+00
  35   35   35     O    8   --   8.89705178E+01  9.20665140E+00  1.63246577E-02  7.22014197E+00
  36   36   36     O    8   --   8.28519402E+01  8.59342159E+00  1.68462817E+00  6.57915891E+00
  37   37   37     O    8   --   8.12549406E+01  8.60820571E+00 -1.23596488E-01  6.66818182E+00
  38   38   38     O    8   --   8.32458388E+01  9.26157684E+00  3.46628457E-01  7.20863178E+00
  39   39   39     O    8   --   7.82850792E+01  8.67349953E+00 -2.45281951E-01  6.64011912E+00
  40   40   40     O    8   --   7.85252248E+01  8.72483441E+00 -5.14733456E-01  6.65779133E+00
  41   41   41     Ag   47  --   1.21391826E+02  4.60492487E+01 -1.97145698E+00  1.82542714E+01
  42   42   42     Ag   47  --   1.20173325E+02  4.53452698E+01  1.43995900E+00  1.82479330E+01
  43   43   43     Ag   47  --   1.27443688E+02  4.58276160E+01 -1.18455399E+00  1.82215856E+01
  44   44   44     Ag   47  --   1.21684787E+02  4.40465443E+01 -5.34290664E-01  1.82557815E+01
  45   45   45     Ag   47  --   1.22243101E+02  4.42110026E+01 -1.08373885E+00  1.82561372E+01
  46   46   46     Ag   47  --   1.20078295E+02  4.38498978E+01 -1.55221236E+00  1.82094141E+01
  47   47   47     In   49  --   8.50478790E+01  4.58626045E+01  9.67669029E-01  1.10800686E+01
  48   48   48     In   49  --   8.65007945E+01  4.85618676E+01  2.54312385E+00  1.10870607E+01
  49   49   49     In   49  --   8.46532671E+01  4.63865056E+01  2.28243055E+00  1.10044299E+01
  50   50   50     In   49  --   9.04818271E+01  4.54278507E+01  2.28598522E+00  1.11010330E+01
  51   51   51     In   49  --   8.75727050E+01  4.56037430E+01  3.96935554E-01  1.10938705E+01
  52   52   52     In   49  --   8.51230357E+01  4.55292062E+01  1.99337454E+00  1.10043843E+01
------------------------------------------------------------------------------------------------
  Sum                            4.34360859E+03  8.75432939E+02  6.17794704E-12  4.23999995E+02
```

critic2 took 3.7 s, reading the grids included, with 16 threads (Intel(R) Xeon(R) Processor).

Then they were found with those settings in the hybrid HSE06.

```
       N       E                     dE             d eps       ncg     rms          rms(c)
DAV:   1    -0.349588530966E+03   -0.34959E+03   -0.46836E+00  3360   0.171E+01    0.185E+00
DAV:   2    -0.349686604400E+03   -0.98073E-01   -0.69319E-01  3632   0.558E+00    0.131E+00
DAV:   3    -0.349686616752E+03   -0.12353E-04   -0.12481E-01  3192   0.224E+00    0.914E-01
DAV:   4    -0.349686073754E+03    0.54300E-03   -0.38439E-02  3012   0.163E+00    0.627E-01
DAV:   5    -0.349686311106E+03   -0.23735E-03   -0.15959E-02  2536   0.869E-01    0.488E-01
DAV:   6    -0.349685882754E+03    0.42835E-03   -0.18789E-03  1160   0.782E-01    0.354E-01
DAV:   7    -0.349685596661E+03    0.28609E-03   -0.12665E-03  1104   0.582E-01    0.275E-01
DAV:   8    -0.349685464971E+03    0.13169E-03   -0.10084E-03  1104   0.623E-01    0.199E-01
DAV:   9    -0.349685427455E+03    0.37515E-04   -0.93934E-04  1104   0.481E-01    0.157E-01
DAV:  10    -0.349685433567E+03   -0.61113E-05   -0.78414E-04  1088   0.560E-01    0.112E-01
DAV:  11    -0.349685463866E+03   -0.30299E-04   -0.72111E-04  1044   0.418E-01    0.926E-02
DAV:  12    -0.349685501787E+03   -0.37920E-04   -0.61204E-04  1008   0.496E-01    0.645E-02
DAV:  13    -0.349685542667E+03   -0.40881E-04   -0.55247E-04   972   0.371E-01    0.567E-02
DAV:  14    -0.349685582189E+03   -0.39522E-04   -0.47688E-04   972   0.433E-01
   1 F= -.34968558E+03 E0= -.34968558E+03  d E =-.372266E-76
```

```
* Integrated atomic properties
# Integrable properties 1 to 4
# Id   cp   ncp   Name  Z   mult     Volume            Pop             Lap          electrons
  1    1    1      N    7   --   3.75079134E+01  5.98792378E+00  3.50805900E-03  4.00031443E+00
  2    2    2      N    7   --   3.59873980E+01  6.04612253E+00 -4.23998609E-02  4.00989802E+00
  3    3    3      N    7   --   3.55140439E+01  5.98043364E+00  8.28194009E-02  3.99592564E+00
  4    4    4      N    7   --   3.48517084E+01  5.95803272E+00  2.69176360E-02  3.99870966E+00
  5    5    5      N    7   --   3.49431127E+01  6.14315358E+00 -3.84607767E-02  3.99868871E+00
  6    6    6      N    7   --   3.62207141E+01  5.97377527E+00  1.14008693E-02  4.01270601E+00
  7    7    7      N    7   --   3.50370637E+01  5.95819461E+00  1.05467005E-01  4.00923079E+00
  8    8    8      N    7   --   3.55044178E+01  6.08683467E+00 -3.03740670E-01  4.00475031E+00
  9    9    9      O    8   --   9.80165141E+01  8.55814229E+00  2.58992792E-01  6.59112009E+00
  10   10   10     O    8   --   1.01636074E+02  9.17900804E+00 -2.85034760E+00  7.23929397E+00
  11   11   11     O    8   --   7.78848611E+01  8.57872816E+00  2.55268387E+00  6.56089228E+00
  12   12   12     O    8   --   1.02520264E+02  9.18299561E+00 -4.88521834E-01  7.23951637E+00
  13   13   13     O    8   --   8.49022569E+01  8.79180759E+00  1.99078438E-01  6.59934539E+00
  14   14   14     O    8   --   8.71848382E+01  8.62137550E+00 -1.85842129E-01  6.57060880E+00
  15   15   15     O    8   --   7.91484585E+01  8.60190937E+00 -5.64692785E-01  6.64025627E+00
  16   16   16     O    8   --   8.26655448E+01  8.60161194E+00  3.97459706E-01  6.60127124E+00
  17   17   17     O    8   --   9.78380183E+01  8.60408091E+00 -8.15281149E-01  6.58554735E+00
  18   18   18     O    8   --   8.07495748E+01  8.58069432E+00  7.06177350E-01  6.57502647E+00
  19   19   19     O    8   --   8.76014204E+01  9.17387264E+00 -4.92625329E-01  7.23526669E+00
  20   20   20     O    8   --   7.95388870E+01  8.63240691E+00 -7.92947084E-01  6.61210292E+00
  21   21   21     O    8   --   7.61772636E+01  8.61335342E+00  1.65856249E-01  6.66653893E+00
  22   22   22     O    8   --   8.69169190E+01  9.42108310E+00  4.95564526E-01  7.23067130E+00
  23   23   23     O    8   --   7.87646804E+01  8.75499802E+00  2.18094209E-02  6.66060271E+00
  24   24   24     O    8   --   9.34586287E+01  8.63758576E+00 -2.03652144E-04  6.59024648E+00
  25   25   25     O    8   --   1.01583166E+02  8.61141210E+00 -3.58692908E-01  6.54824240E+00
  26   26   26     O    8   --   1.02027966E+02  9.16386534E+00 -9.01704625E-01  7.24143956E+00
  27   27   27     O    8   --   8.48055145E+01  8.46033559E+00 -5.47830685E-01  6.54089433E+00
  28   28   28     O    8   --   1.03280864E+02  9.40687825E+00 -1.78956638E+00  7.24754592E+00
  29   29   29     O    8   --   8.89722181E+01  8.54063494E+00 -2.61209886E-02  6.54951976E+00
  30   30   30     O    8   --   9.24446323E+01  8.64476034E+00 -7.16605398E-01  6.60286539E+00
  31   31   31     O    8   --   8.03073854E+01  8.57537540E+00 -1.88575873E-01  6.62787955E+00
  32   32   32     O    8   --   9.08380497E+01  8.57728571E+00 -4.28414228E-02  6.56258226E+00
  33   33   33     O    8   --   9.97521741E+01  8.59676997E+00 -2.73568107E-01  6.58359449E+00
  34   34   34     O    8   --   8.01666325E+01  8.51042009E+00 -2.30352194E-01  6.56768316E+00
  35   35   35     O    8   --   8.94192272E+01  9.22139076E+00  1.19161808E-02  7.23447586E+00
  36   36   36     O    8   --   8.31720977E+01  8.59853093E+00  1.70078687E+00  6.58419735E+00
  37   37   37     O    8   --   8.16226498E+01  8.61525045E+00 -1.08970504E-01  6.67516797E+00
  38   38   38     O    8   --   8.35981208E+01  9.27606540E+00  3.45757789E-01  7.22266204E+00
  39   39   39     O    8   --   7.86044263E+01  8.67930582E+00 -2.35673626E-01  6.64595945E+00
  40   40   40     O    8   --   7.87924796E+01  8.73113690E+00 -5.15871407E-01  6.66400853E+00
  41   41   41     Ag   47  --   1.20596044E+02  4.60403269E+01 -2.13082356E+00  1.82455428E+01
  42   42   42     Ag   47  --   1.19482755E+02  4.53403559E+01  1.36424029E+00  1.82430276E+01
  43   43   43     Ag   47  --   1.26492701E+02  4.58193070E+01 -1.08657841E+00  1.82136639E+01
  44   44   44     Ag   47  --   1.20864834E+02  4.40355554E+01 -5.88023862E-01  1.82452132E+01
  45   45   45     Ag   47  --   1.21505928E+02  4.42035121E+01 -1.10338137E+00  1.82489030E+01
  46   46   46     Ag   47  --   1.19366705E+02  4.38477185E+01 -1.54262162E+00  1.82075754E+01
  47   47   47     In   49  --   8.44515537E+01  4.58464647E+01  1.02180833E+00  1.10641174E+01
  48   48   48     In   49  --   8.58498314E+01  4.85446477E+01  2.59989182E+00  1.10700101E+01
  49   49   49     In   49  --   8.40175835E+01  4.63705684E+01  2.23581136E+00  1.09887751E+01
  50   50   50     In   49  --   8.96745579E+01  4.54079077E+01  2.28019830E+00  1.10812609E+01
  51   51   51     In   49  --   8.68668520E+01  4.55854889E+01  3.93912954E-01  1.10757288E+01
  52   52   52     In   49  --   8.44810596E+01  4.55134880E+01  1.98080658E+00  1.09889276E+01
------------------------------------------------------------------------------------------------
  Sum                            4.34360859E+03  8.75432884E+02  3.30846461E-14  4.23999995E+02
```

The error bar is the root of the sum of the squares of the two changes in each element's mean. It covers the settings and the choice between these two functionals, and not the choice of how to divide space.

| Element | First run (e) | Lighter settings (e) | HSE06 (e) | ± |
| --- | --- | --- | --- | --- |
| In | +1.937 | +1.938 | +1.955 | 0.017 |
| Ag | +0.757 | +0.759 | +0.766 | 0.007 |
| N | +0.969 | +0.984 | +0.996 | 0.019 |
| O | -0.747 | -0.752 | -0.759 | 0.009 |

Hirshfeld's rule divides space otherwise. It shares the density at each point among the atoms in proportion to their free, neutral densities, and usually gives smaller charges. Here it was applied to the smooth valence density of the first run.

```
* Integrated atomic properties
# Integrable properties 1 to 4
# Id   cp   ncp   Name  Z   mult     Volume            Pop             Lap          electrons
  1    1    1      N    7   --   5.80396073E+01  6.73389712E+00  2.13600192E+00  4.74111775E+00
  2    2    2      N    7   --   5.65411011E+01  6.81994398E+00  2.06879317E+00  4.74665829E+00
  3    3    3      N    7   --   5.48257872E+01  6.69482080E+00  2.04602818E+00  4.72986252E+00
  4    4    4      N    7   --   5.24049379E+01  6.72222372E+00  2.03400585E+00  4.72716605E+00
  5    5    5      N    7   --   5.48806402E+01  6.74318188E+00  2.11388397E+00  4.74080212E+00
  6    6    6      N    7   --   5.66546634E+01  6.72104234E+00  2.09970889E+00  4.74691113E+00
  7    7    7      N    7   --   5.30824153E+01  6.71510975E+00  2.03794749E+00  4.73138702E+00
  8    8    8      N    7   --   5.42791060E+01  6.70153387E+00  2.05159875E+00  4.73168800E+00
  9    9    9      O    8   --   7.45518278E+01  8.12403966E+00 -1.32372161E+00  6.17356216E+00
  10   10   10     O    8   --   6.13239431E+01  8.34850005E+00 -2.08092858E+00  6.38872649E+00
  11   11   11     O    8   --   6.28215934E+01  8.23603710E+00 -1.29572692E+00  6.14685900E+00
  12   12   12     O    8   --   6.16214517E+01  8.37469583E+00 -2.07816591E+00  6.38947178E+00
  13   13   13     O    8   --   6.75081959E+01  8.27723773E+00 -1.29932150E+00  6.18421676E+00
  14   14   14     O    8   --   6.88080073E+01  8.11160310E+00 -1.39927110E+00  6.12812016E+00
  15   15   15     O    8   --   6.16041017E+01  8.14984610E+00 -1.39820011E+00  6.19163707E+00
  16   16   16     O    8   --   6.58294868E+01  8.15590449E+00 -1.26657638E+00  6.18563790E+00
  17   17   17     O    8   --   7.48259503E+01  8.11251520E+00 -1.41511890E+00  6.13575434E+00
  18   18   18     O    8   --   6.42007904E+01  8.12939932E+00 -1.29517719E+00  6.15885857E+00
  19   19   19     O    8   --   5.54032421E+01  8.33242388E+00 -2.12791977E+00  6.36394643E+00
  20   20   20     O    8   --   6.28469642E+01  8.21886106E+00 -1.34271131E+00  6.18819336E+00
  21   21   21     O    8   --   5.75067393E+01  8.11158818E+00 -1.67264280E+00  6.15609996E+00
  22   22   22     O    8   --   5.50106436E+01  8.36653303E+00 -2.12778462E+00  6.36115911E+00
  23   23   23     O    8   --   5.94260742E+01  8.15134652E+00 -1.62738488E+00  6.16436510E+00
  24   24   24     O    8   --   7.08864456E+01  8.14574761E+00 -1.33526670E+00  6.17394499E+00
  25   25   25     O    8   --   7.86718466E+01  8.18784419E+00 -1.22992603E+00  6.16570027E+00
  26   26   26     O    8   --   6.15314900E+01  8.38021863E+00 -2.07553906E+00  6.39414594E+00
  27   27   27     O    8   --   6.88069875E+01  8.13510188E+00 -1.20021872E+00  6.15922306E+00
  28   28   28     O    8   --   6.16934311E+01  8.50344819E+00 -2.09729347E+00  6.39577508E+00
  29   29   29     O    8   --   7.07801668E+01  8.19010891E+00 -1.19429356E+00  6.16495206E+00
  30   30   30     O    8   --   7.11585226E+01  8.12819403E+00 -1.41974437E+00  6.15074648E+00
  31   31   31     O    8   --   6.28897669E+01  8.20086572E+00 -1.37704537E+00  6.18884415E+00
  32   32   32     O    8   --   7.27405276E+01  8.14091935E+00 -1.17879333E+00  6.17652334E+00
  33   33   33     O    8   --   7.66796467E+01  8.13216235E+00 -1.38866139E+00  6.14124185E+00
  34   34   34     O    8   --   6.42410403E+01  8.13529133E+00 -1.30121533E+00  6.15103553E+00
  35   35   35     O    8   --   5.61212568E+01  8.36283176E+00 -2.11796971E+00  6.36655747E+00
  36   36   36     O    8   --   6.60157770E+01  8.14937278E+00 -1.26279203E+00  6.18253029E+00
  37   37   37     O    8   --   6.05280248E+01  8.16979443E+00 -1.66099865E+00  6.17035843E+00
  38   38   38     O    8   --   5.41955516E+01  8.34427074E+00 -2.11161583E+00  6.36136422E+00
  39   39   39     O    8   --   5.96876157E+01  8.25788172E+00 -1.63256972E+00  6.15907684E+00
  40   40   40     O    8   --   5.92941102E+01  8.18971771E+00 -1.56944600E+00  6.17264474E+00
  41   41   41     Ag   47  --   1.47551802E+02  4.51129767E+01  1.56871116E+00  1.87163063E+01
  42   42   42     Ag   47  --   1.46671967E+02  4.51836717E+01  1.57571971E+00  1.87170173E+01
  43   43   43     Ag   47  --   1.60332317E+02  4.50593434E+01  1.69507754E+00  1.86938952E+01
  44   44   44     Ag   47  --   1.48419612E+02  4.49142919E+01  1.57723458E+00  1.87192676E+01
  45   45   45     Ag   47  --   1.49112277E+02  4.54951760E+01  1.54812281E+00  1.87171036E+01
  46   46   46     Ag   47  --   1.53719823E+02  4.50715538E+01  1.77963874E+00  1.87051887E+01
  47   47   47     In   49  --   1.46931528E+02  4.67999418E+01  3.86454866E+00  1.24884143E+01
  48   48   48     In   49  --   1.49114653E+02  4.82823476E+01  3.82233950E+00  1.24877780E+01
  49   49   49     In   49  --   1.63238307E+02  4.70852949E+01  4.15243132E+00  1.24520956E+01
  50   50   50     In   49  --   1.53378729E+02  4.71484930E+01  3.78630163E+00  1.24774686E+01
  51   51   51     In   49  --   1.50642971E+02  5.09674547E+01  3.80924272E+00  1.24850326E+01
  52   52   52     In   49  --   1.64575120E+02  4.67386174E+01  4.13670423E+00  1.24535688E+01
------------------------------------------------------------------------------------------------
  Sum                            4.34360859E+03  8.74665219E+02 -1.34131817E-10  4.24000002E+02
```

critic2 took 14.8 s, reading the grids included, with 16 threads (Intel(R) Xeon(R) Processor).

| Element | Valence | Mean N | Hirshfeld charge (e) | Bader charge (e) |
| --- | --- | --- | --- | --- |
| In | 13 | 12.474 | +0.526 | +1.937 |
| Ag | 19 | 18.711 | +0.289 | +0.757 |
| N | 5 | 4.737 | +0.263 | +0.969 |
| O | 6 | 6.218 | -0.218 | -0.747 |

The nominal charges are oxidation states that were assumed with the composition, and not calculated, so they need not be this structure's. Against them the mean Bader charges are In +1.94 for +3 (65%), Ag +0.76 for +1 (76%), N +0.97 for +5 (19%) and O -0.75 for -2 (37%).

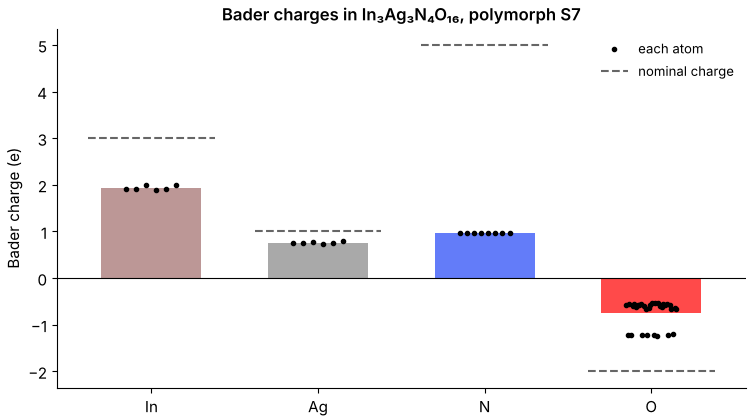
The Bader charge of each atom (dots) and each element's mean (bars), with the assumed nominal charges (dashed).

Neighbours are pairs with no third atom in the sphere that they span, and within 1.2 times either atom's nearest distance, with each distance scaled by the two covalent radii. A contact with under a fifth of the density of the densest one between the same elements is left out, as is one whose line dips twice. Along each pair's straight line the density of all electrons was interpolated, and its least value found. That lies close to the bond critical point of an unbent bond. It is low where closed shells touch, and higher where electrons are shared. Its place divides the distance into two radii.

| Pair | Distance (Å) | In the cell | Least density (e/Å³) | First radius (Å) | Second radius (Å) |
| --- | --- | --- | --- | --- | --- |
| N6–O17 | 1.229 | 1 | 3.463 | 0.58 | 0.65 |
| N2–O24 | 1.234 | 1 | 3.417 | 0.58 | 0.65 |
| N5–O21 | 1.236 | 1 | 3.418 | 0.58 | 0.66 |
| N8–O19 | 1.237 | 1 | 3.411 | 0.58 | 0.66 |
| N4–O6 | 1.242 | 1 | 3.355 | 0.58 | 0.66 |
| N2–O1 | 1.243 | 1 | 3.350 | 0.58 | 0.66 |
| N5–O28 | 1.243 | 1 | 3.353 | 0.58 | 0.66 |
| N1–O16 | 1.244 | 1 | 3.341 | 0.58 | 0.66 |
| N3–O25 | 1.248 | 1 | 3.310 | 0.59 | 0.66 |
| N3–O10 | 1.248 | 1 | 3.323 | 0.59 | 0.66 |
| N4–O3 | 1.249 | 1 | 3.318 | 0.59 | 0.66 |
| N7–O26 | 1.250 | 1 | 3.308 | 0.59 | 0.66 |
| N7–O9 | 1.253 | 1 | 3.276 | 0.59 | 0.66 |
| N6–O8 | 1.254 | 1 | 3.255 | 0.59 | 0.66 |
| N1–O5 | 1.255 | 1 | 3.245 | 0.59 | 0.67 |
| N8–O22 | 1.256 | 1 | 3.246 | 0.59 | 0.67 |
| N7–O31 | 1.259 | 1 | 3.221 | 0.59 | 0.67 |
| N3–O15 | 1.262 | 1 | 3.198 | 0.59 | 0.67 |
| N4–O13 | 1.264 | 1 | 3.186 | 0.59 | 0.67 |
| N1–O12 | 1.267 | 1 | 3.161 | 0.60 | 0.67 |
| N8–O29 | 1.269 | 1 | 3.144 | 0.60 | 0.67 |
| N5–O32 | 1.281 | 1 | 3.049 | 0.60 | 0.68 |
| N6–O23 | 1.284 | 1 | 3.039 | 0.60 | 0.68 |
| N2–O7 | 1.292 | 1 | 2.976 | 0.61 | 0.68 |
| In1–O4 | 2.013 | 1 | 0.739 | 1.05 | 0.97 |
| In5–O18 | 2.013 | 1 | 0.738 | 1.05 | 0.97 |
| In2–O2 | 2.017 | 1 | 0.730 | 1.05 | 0.97 |
| In4–O20 | 2.022 | 1 | 0.721 | 1.05 | 0.97 |
| In4–O30 | 2.059 | 1 | 0.668 | 1.07 | 0.99 |
| In4–O14 | 2.060 | 1 | 0.666 | 1.07 | 0.99 |
| In1–O30 | 2.069 | 1 | 0.653 | 1.08 | 0.99 |
| In2–O27 | 2.075 | 1 | 0.646 | 1.06 | 1.02 |
| In5–O27 | 2.076 | 1 | 0.640 | 1.08 | 1.00 |
| In1–O14 | 2.078 | 1 | 0.637 | 1.06 | 1.02 |
| In5–O11 | 2.084 | 1 | 0.632 | 1.06 | 1.02 |
| In2–O11 | 2.092 | 1 | 0.616 | 1.07 | 1.03 |
| In3–O2 | 2.130 | 1 | 0.561 | 1.09 | 1.04 |
| In3–O4 | 2.130 | 1 | 0.562 | 1.09 | 1.04 |
| In6–O18 | 2.137 | 1 | 0.551 | 1.09 | 1.05 |
| In6–O2 | 2.141 | 1 | 0.548 | 1.09 | 1.05 |
| In6–O4 | 2.143 | 1 | 0.545 | 1.09 | 1.05 |
| In6–O20 | 2.151 | 1 | 0.534 | 1.10 | 1.05 |
| In3–O18 | 2.163 | 1 | 0.521 | 1.10 | 1.06 |
| In3–O20 | 2.170 | 1 | 0.512 | 1.11 | 1.06 |
| In2–O14 | 2.200 | 1 | 0.488 | 1.12 | 1.08 |
| In5–O30 | 2.204 | 1 | 0.483 | 1.12 | 1.08 |
| In1–O11 | 2.215 | 1 | 0.474 | 1.13 | 1.09 |
| In3–O6 | 2.308 | 1 | 0.351 | 1.18 | 1.13 |
| In4–O27 | 2.312 | 1 | 0.380 | 1.18 | 1.13 |
| In6–O22 | 2.314 | 1 | 0.348 | 1.18 | 1.13 |
| In3–O9 | 2.318 | 1 | 0.349 | 1.18 | 1.14 |
| In6–O25 | 2.330 | 1 | 0.335 | 1.19 | 1.14 |
| In4–O32 | 2.423 | 1 | 0.263 | 1.24 | 1.19 |
| Ag3–O8 | 2.271 | 1 | 0.377 | 1.18 | 1.09 |
| Ag5–O27 | 2.320 | 1 | 0.354 | 1.21 | 1.11 |
| Ag2–O11 | 2.334 | 1 | 0.342 | 1.21 | 1.12 |
| Ag6–O26 | 2.350 | 1 | 0.325 | 1.22 | 1.13 |
| Ag3–O5 | 2.364 | 1 | 0.297 | 1.25 | 1.11 |
| Ag6–O24 | 2.370 | 1 | 0.299 | 1.26 | 1.11 |
| Ag4–O7 | 2.378 | 1 | 0.304 | 1.24 | 1.14 |
| Ag1–O12 | 2.381 | 1 | 0.307 | 1.24 | 1.14 |
| Ag1–O14 | 2.398 | 1 | 0.297 | 1.25 | 1.15 |
| Ag3–O10 | 2.406 | 1 | 0.281 | 1.25 | 1.15 |
| Ag1–O3 | 2.424 | 1 | 0.276 | 1.26 | 1.16 |
| Ag4–O32 | 2.430 | 1 | 0.273 | 1.26 | 1.17 |
| Ag4–O30 | 2.439 | 1 | 0.272 | 1.27 | 1.17 |
| Ag6–O21 | 2.442 | 1 | 0.265 | 1.27 | 1.17 |
| Ag6–O5 | 2.443 | 1 | 0.262 | 1.27 | 1.17 |
| Ag6–O3 | 2.453 | 1 | 0.260 | 1.28 | 1.18 |
| Ag2–O12 | 2.464 | 1 | 0.234 | 1.31 | 1.16 |
| Ag5–O23 | 2.464 | 1 | 0.258 | 1.28 | 1.18 |
| Ag2–O23 | 2.498 | 1 | 0.238 | 1.32 | 1.17 |
| Ag4–O19 | 2.529 | 1 | 0.221 | 1.32 | 1.21 |
| Ag2–O26 | 2.530 | 1 | 0.218 | 1.32 | 1.21 |
| Ag5–O10 | 2.532 | 1 | 0.216 | 1.32 | 1.22 |
| Ag5–O7 | 2.537 | 1 | 0.217 | 1.34 | 1.19 |
| Ag2–O7 | 2.614 | 1 | 0.187 | 1.36 | 1.25 |
| Ag5–O28 | 2.622 | 1 | 0.159 | 1.39 | 1.23 |
| Ag2–O15 | 2.655 | 1 | 0.170 | 1.41 | 1.25 |
| Ag5–O31 | 2.684 | 1 | 0.158 | 1.42 | 1.26 |
| Ag2–O1 | 2.687 | 1 | 0.166 | 1.40 | 1.29 |
| Ag5–O17 | 2.782 | 1 | 0.138 | 1.45 | 1.34 |
| Ag3–Ag6 | 2.883 | 1 | 0.184 | 1.44 | 1.44 |
| Ag1–Ag4 | 2.942 | 1 | 0.165 | 1.47 | 1.47 |
| Ag2–Ag5 | 3.268 | 1 | 0.085 | 1.63 | 1.63 |
| Ag2–Ag5 | 3.530 | 1 | 0.054 | 1.76 | 1.76 |

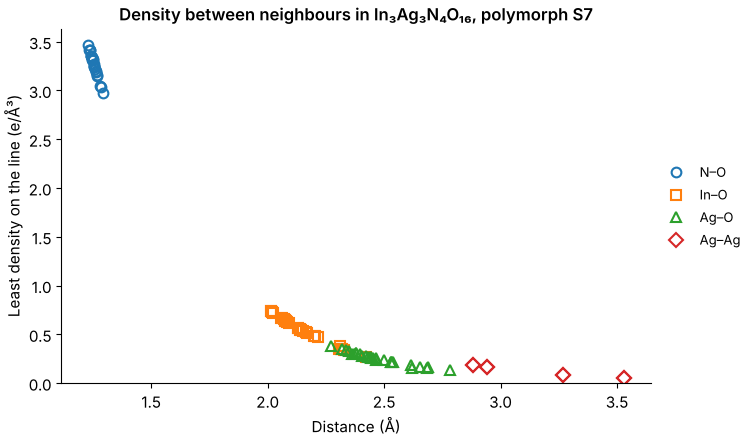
The least electron density on the straight line between each pair of neighbours, against their distance.

This is the density in e/Å³ along the densest contact of each pair of elements, against the share of the way from the first atom to the second.

| Share | N–O, 1.23 Å | In–O, 2.01 Å | Ag–O, 2.27 Å | Ag–Ag, 2.88 Å |
| --- | --- | --- | --- | --- |
| 0.15 | 15.2 | 32.1 | 21.9 | 14.8 |
| 0.20 | 6.38 | 20.6 | 14 | 7.29 |
| 0.25 | 4.48 | 12.2 | 7.77 | 3.02 |
| 0.30 | 3.99 | 6.14 | 3.8 | 1.28 |
| 0.35 | 3.73 | 2.99 | 1.83 | 0.601 |
| 0.40 | 3.56 | 1.55 | 0.927 | 0.323 |
| 0.45 | 3.47 | 0.947 | 0.533 | 0.214 |
| 0.50 | 3.48 | 0.751 | 0.39 | 0.184 |
| 0.55 | 3.61 | 0.774 | 0.393 | 0.216 |
| 0.60 | 3.84 | 0.965 | 0.515 | 0.328 |
| 0.65 | 4.21 | 1.35 | 0.791 | 0.608 |
| 0.70 | 4.69 | 1.98 | 1.32 | 1.29 |
| 0.75 | 5.31 | 2.96 | 2.23 | 3.03 |
| 0.80 | 6.75 | 4.37 | 3.73 | 7.26 |
| 0.85 | 14.2 | 6.16 | 5.83 | 14.7 |

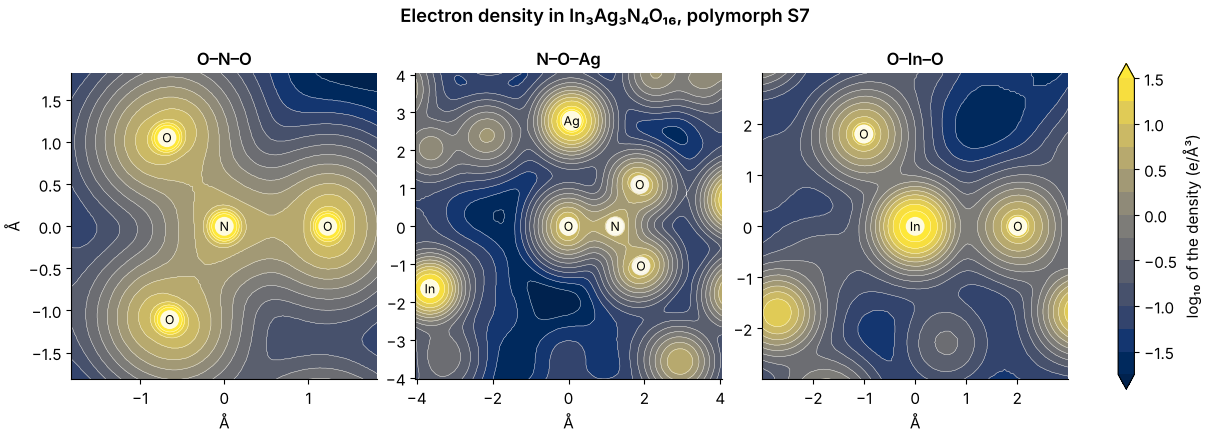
The density of all electrons in planes through O–N–O, N–O–Ag and O–In–O, with contours a quarter of a decade apart. Atoms within 0.35 Å of a plane are labelled.

The electron localisation function, ELF, is near 1 where electrons pair, 0.5 in a uniform gas, and near 0 between closed shells. It was found from the smooth valence orbitals on a grid of 42×56×64 points, so it is only qualitative near a nucleus, and means nothing inside the cores. These are its values along the same lines.

| Share | N–O | In–O | Ag–O | Ag–Ag |
| --- | --- | --- | --- | --- |
| 0.25 | 0.58 | 0.04 | 0.62 | 0.54 |
| 0.30 | 0.73 | 0.09 | 0.55 | 0.42 |
| 0.35 | 0.81 | 0.15 | 0.42 | 0.29 |
| 0.40 | 0.85 | 0.18 | 0.26 | 0.19 |
| 0.45 | 0.86 | 0.18 | 0.12 | 0.12 |
| 0.50 | 0.84 | 0.21 | 0.08 | 0.09 |
| 0.55 | 0.81 | 0.34 | 0.15 | 0.13 |
| 0.60 | 0.75 | 0.59 | 0.41 | 0.20 |
| 0.65 | 0.66 | 0.77 | 0.71 | 0.30 |
| 0.70 | 0.54 | 0.82 | 0.85 | 0.42 |
| 0.75 | 0.42 | 0.80 | 0.87 | 0.54 |

| Pair | Mean ELF where the density is least |
| --- | --- |
| N–O | 0.86 |
| In–O | 0.19 |
| Ag–O | 0.07 |
| Ag–Ag | 0.07 |

Its maxima above 0.6 that lie over 0.45 Å from every nucleus mark bonding pairs, lone pairs, or the closed outer shell of an anion or a cation. One this close to a heavy atom can lie inside its core. In a void with almost no density the function is unreliable. Those over 0.5 Å beyond the nearest atom's covalent radius aren't listed. This is the highest beside each site.

| Nearest site | ELF | Fractional position | Distance (Å) | Next nearest | Its distance (Å) |
| --- | --- | --- | --- | --- | --- |
| O6 | 0.93 | 0.976 0.893 0.359 | 0.59 | N4 | 1.54 |
| O24 | 0.93 | 0.262 0.696 0.109 | 0.62 | N2 | 1.56 |
| O22 | 0.92 | 0.452 0.893 0.359 | 0.59 | N8 | 1.56 |
| O21 | 0.92 | 0.786 0.071 0.328 | 0.58 | N5 | 1.49 |
| O9 | 0.92 | 0.905 0.911 0.891 | 0.65 | N7 | 1.56 |
| O17 | 0.92 | 0.595 0.714 0.906 | 0.66 | N6 | 1.56 |
| O19 | 0.92 | 0.381 0.768 0.250 | 0.64 | N8 | 1.54 |
| O25 | 0.92 | 0.405 0.911 0.875 | 0.63 | N3 | 1.63 |
| O8 | 0.92 | 0.762 0.679 0.125 | 0.56 | N6 | 1.52 |
| O16 | 0.92 | 0.262 0.143 0.344 | 0.62 | N1 | 1.49 |
| O5 | 0.92 | 0.262 0.000 0.234 | 0.61 | N1 | 1.55 |
| O1 | 0.92 | 0.119 0.679 0.875 | 0.57 | N2 | 1.58 |
| O28 | 0.92 | 0.524 0.250 0.141 | 0.59 | N5 | 1.54 |
| O15 | 0.92 | 0.310 0.250 0.797 | 0.63 | N3 | 1.58 |
| O31 | 0.92 | 0.833 0.232 0.797 | 0.58 | N7 | 1.51 |
| O12 | 0.92 | 0.000 0.214 0.125 | 0.63 | N1 | 1.59 |
| O13 | 0.92 | 0.024 0.571 0.438 | 0.57 | N4 | 1.51 |
| O29 | 0.92 | 0.500 0.571 0.438 | 0.57 | N8 | 1.49 |
| O10 | 0.92 | 0.429 0.179 0.953 | 0.60 | N3 | 1.58 |
| O3 | 0.92 | 0.905 0.768 0.250 | 0.62 | N4 | 1.54 |
| O23 | 0.91 | 0.762 0.482 0.109 | 0.56 | N6 | 1.52 |
| O7 | 0.91 | 0.214 0.446 0.031 | 0.60 | N2 | 1.53 |
| O26 | 0.91 | 0.929 0.179 0.953 | 0.67 | N7 | 1.57 |
| O32 | 0.91 | 0.571 0.339 0.297 | 0.62 | N5 | 1.64 |
| O2 | 0.88 | 0.690 0.768 0.703 | 0.61 | In2 | 2.17 |
| O4 | 0.88 | 0.143 0.036 0.531 | 0.57 | In3 | 2.14 |
| O18 | 0.88 | 0.190 0.768 0.703 | 0.61 | In5 | 2.14 |
| O20 | 0.87 | 0.667 0.036 0.531 | 0.59 | In3 | 2.18 |
| O14 | 0.87 | 0.857 0.393 0.453 | 0.58 | Ag1 | 1.82 |
| O30 | 0.86 | 0.310 0.393 0.453 | 0.65 | Ag4 | 1.80 |
| O11 | 0.86 | 0.976 0.429 0.781 | 0.62 | Ag2 | 1.78 |
| O27 | 0.86 | 0.524 0.411 0.766 | 0.60 | Ag5 | 1.73 |
| N4 | 0.86 | 0.000 0.679 0.422 | 0.59 | O13 | 0.68 |
| N5 | 0.86 | 0.690 0.125 0.266 | 0.53 | O21 | 0.71 |
| N8 | 0.86 | 0.452 0.714 0.328 | 0.58 | O19 | 0.67 |
| N1 | 0.86 | 0.095 0.196 0.203 | 0.54 | O12 | 0.73 |
| N2 | 0.86 | 0.214 0.554 0.031 | 0.57 | O7 | 0.72 |
| N6 | 0.86 | 0.667 0.625 0.969 | 0.55 | O17 | 0.69 |
| N7 | 0.85 | 0.881 0.018 0.844 | 0.59 | O9 | 0.66 |
| N3 | 0.85 | 0.405 0.107 0.891 | 0.56 | O10 | 0.69 |
| Ag6 | 0.63 | 0.024 0.875 0.094 | 0.54 | O24 | 1.85 |
| Ag4 | 0.63 | 0.357 0.500 0.281 | 0.53 | O19 | 2.02 |
| Ag3 | 0.63 | 0.476 0.946 0.141 | 0.53 | O5 | 1.86 |
| Ag1 | 0.63 | 0.905 0.446 0.328 | 0.52 | O14 | 1.94 |
| Ag2 | 0.63 | 0.024 0.375 0.891 | 0.52 | O11 | 1.81 |
| Ag5 | 0.63 | 0.500 0.393 0.953 | 0.52 | O7 | 2.02 |

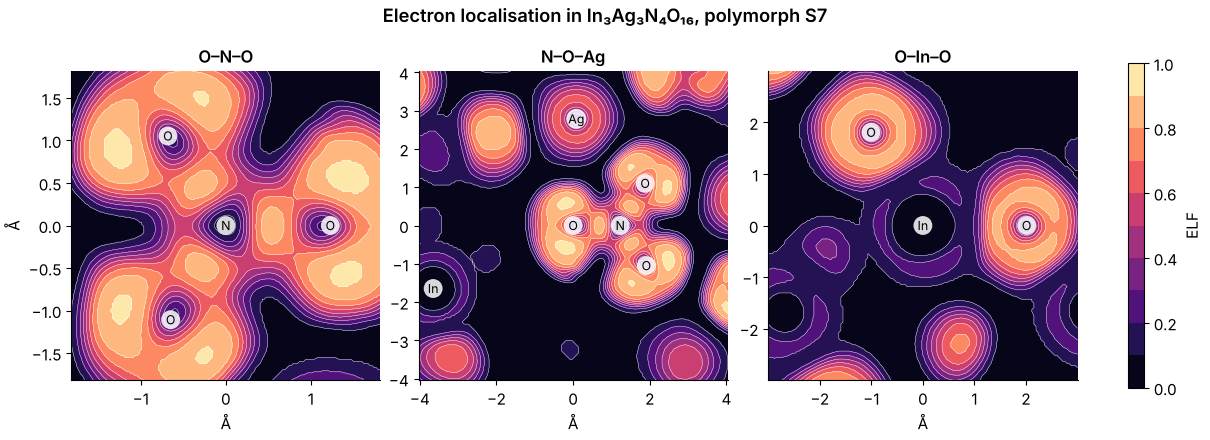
The electron localisation function of the valence electrons in planes through O–N–O, N–O–Ag and O–In–O. Atoms within 0.35 Å of a plane are labelled, and values inside their cores mean nothing. Any specks or ragged edges where the density is low are numerical noise.

VASP averages an electron's electrostatic energy in the smooth density over a small sphere round each nucleus. Between atoms of one element, a lower energy tends to bind the core electrons more tightly. It isn't a core level, which also feels exchange and correlation, and the true shape of the atom's own shells inside its sphere. So calculated core levels can split by more or less. These are VASP's values in eV, with the atoms in order of atomic number.

```
 average (electrostatic) potential at core
       1-129.1579       2-129.2296       3-129.8403       4-129.9277       5-129.2914
       6-129.2255       7-129.9303       8-129.7128       9-121.5051      10-119.6786
      11-122.3405      12-119.6726      13-121.5546      14-122.2610      15-121.6732
      16-121.6411      17-122.3170      18-122.1870      19-120.0317      20-121.5412
      21-122.2183      22-120.0335      23-122.1254      24-121.4641      25-121.5233
      26-119.5648      27-122.0096      28-119.6577      29-121.6100      30-122.0276
      31-121.6429      32-121.5997      33-122.1632      34-122.3530      35-119.9889
      36-121.6122      37-122.0005      38-119.9451      39-122.2020      40-121.7700
      41 -93.9162      42 -93.8675      43 -94.1298      44 -93.8386      45 -93.8353
      46 -93.9954      47 -79.5252      48 -79.5460      49 -79.4739      50 -79.5438
      51 -79.5169      52 -79.4250
```

| Site | Energy at the core (eV) | Below the element's mean (eV) | Madelung potential of the Bader charges (V) | Of the nominal charges (V) |
| --- | --- | --- | --- | --- |
| In1 | -79.525 | +0.02 | -18.07 | -31.88 |
| In2 | -79.546 | +0.04 | -17.93 | -31.70 |
| In3 | -79.474 | -0.03 | -18.98 | -30.94 |
| In4 | -79.544 | +0.04 | -18.03 | -31.81 |
| In5 | -79.517 | +0.01 | -18.00 | -31.89 |
| In6 | -79.425 | -0.08 | -19.05 | -31.00 |
| Ag1 | -93.916 | -0.01 | -7.64 | -12.19 |
| Ag2 | -93.868 | -0.06 | -7.56 | -11.90 |
| Ag3 | -94.130 | +0.20 | -7.86 | -12.55 |
| Ag4 | -93.839 | -0.09 | -7.71 | -12.38 |
| Ag5 | -93.835 | -0.10 | -7.55 | -12.16 |
| Ag6 | -93.995 | +0.06 | -8.06 | -13.27 |
| N1 | -129.158 | -0.38 | -16.90 | -66.58 |
| N2 | -129.230 | -0.31 | -16.22 | -65.44 |
| N3 | -129.840 | +0.30 | -15.56 | -63.67 |
| N4 | -129.928 | +0.39 | -15.46 | -64.07 |
| N5 | -129.291 | -0.25 | -16.72 | -66.72 |
| N6 | -129.226 | -0.31 | -16.23 | -65.51 |
| N7 | -129.930 | +0.39 | -14.99 | -63.23 |
| N8 | -129.713 | +0.17 | -15.80 | -64.06 |
| O1 | -121.505 | +0.13 | +7.47 | +35.09 |
| O2 | -119.679 | -1.69 | +15.67 | +23.02 |
| O3 | -122.341 | +0.97 | +7.57 | +35.79 |
| O4 | -119.673 | -1.70 | +15.67 | +23.38 |
| O5 | -121.555 | +0.18 | +6.88 | +33.09 |
| O6 | -122.261 | +0.89 | +8.02 | +36.11 |
| O7 | -121.673 | +0.30 | +8.20 | +34.35 |
| O8 | -121.641 | +0.27 | +7.35 | +34.63 |
| O9 | -122.317 | +0.94 | +8.58 | +36.78 |
| O10 | -122.187 | +0.81 | +7.62 | +35.91 |
| O11 | -120.032 | -1.34 | +15.71 | +21.75 |
| O12 | -121.541 | +0.17 | +7.34 | +34.05 |
| O13 | -122.218 | +0.85 | +10.01 | +37.06 |
| O14 | -120.034 | -1.34 | +15.57 | +21.65 |
| O15 | -122.125 | +0.75 | +9.89 | +37.33 |
| O16 | -121.464 | +0.09 | +7.11 | +34.49 |
| O17 | -121.523 | +0.15 | +6.81 | +35.05 |
| O18 | -119.565 | -1.81 | +15.51 | +22.91 |
| O19 | -122.010 | +0.64 | +6.77 | +35.87 |
| O20 | -119.658 | -1.71 | +15.56 | +23.40 |
| O21 | -121.610 | +0.24 | +6.64 | +34.26 |
| O22 | -122.028 | +0.66 | +8.26 | +36.22 |
| O23 | -121.643 | +0.27 | +7.81 | +33.90 |
| O24 | -121.600 | +0.23 | +6.60 | +34.29 |
| O25 | -122.163 | +0.79 | +8.27 | +36.53 |
| O26 | -122.353 | +0.98 | +7.91 | +36.48 |
| O27 | -119.989 | -1.38 | +15.55 | +21.76 |
| O28 | -121.612 | +0.24 | +6.96 | +33.98 |
| O29 | -122.001 | +0.63 | +9.70 | +36.58 |
| O30 | -119.945 | -1.43 | +15.30 | +21.07 |
| O31 | -122.202 | +0.83 | +9.82 | +37.39 |
| O32 | -121.770 | +0.40 | +8.48 | +33.43 |

The Madelung potentials are Ewald sums over point charges at the other nuclei. A higher one binds electrons more tightly, but it leaves out the atom's own charge and the shapes of its neighbours, so it need not follow small shifts. Their energy, E = ½ Σ qV, is -6.13 eV per atom with the Bader charges and -50.90 with the nominal ones.

## Thermal expansion and heat capacity of polymorph S7

The phonons here are calculated in the learned interatomic potential that was used for the structure search.

A harmonic crystal doesn't expand. A real one does because its frequencies change with strain, so that straining it can lower the phonons' free energy at the cost of some elastic energy. Two routes are taken. The first expands to first order about the static structure, which gives every direction. The second finds the least of the free energy over several volumes, which also gives the bulk modulus against temperature, but it keeps the static shape of the cell at each volume. Neither includes the change of frequency that the phonons' own amplitudes bring.

### Polymorph S7

The structure (P1, 52 atoms) was taken from DFT and relaxed again in the learned potential, since phonons need a structure at rest in the forces that are used. Its volume went from 12.378 to 12.488 Å³ per atom, a change of 0.9%, and the furthest that an atom moved within the cell was 0.197 Å. The conventional cell is then a = 6.791, b = 9.348 and c = 10.569 Å, with α = 84.2°, β = 81.4° and γ = 79.0°.

The force constants come from moving each of the 52 atoms of the primitive cell by ±0.02 Å along three axes, in a supercell of 3224 atoms whose shortest repeat is 36.1 Å. On a mesh of 8×6×6 wave vectors, which avoids Γ, the frequencies reach 45.61 THz and average 13.78 THz. The lowest is 0.22 THz, so none is imaginary.

The mesh's modes are spread as follows, per atom of the crystal. Each mode is divided among the elements by their shares of its kinetic energy.

| Frequency (THz) | All | N | O | Ag | In |
| --- | --- | --- | --- | --- | --- |
| 0.00 to 1.52 | 0.2085 | 0.0072 | 0.0501 | 0.1199 | 0.0312 |
| 1.52 to 3.04 | 0.4100 | 0.0197 | 0.1425 | 0.1563 | 0.0915 |
| 3.04 to 4.56 | 0.3894 | 0.0329 | 0.2375 | 0.0433 | 0.0757 |
| 4.56 to 6.08 | 0.3578 | 0.0296 | 0.2590 | 0.0178 | 0.0513 |
| 6.08 to 7.60 | 0.2397 | 0.0110 | 0.1675 | 0.0072 | 0.0541 |
| 7.60 to 9.12 | 0.0869 | 0.0030 | 0.0661 | 0.0012 | 0.0166 |
| 9.12 to 10.64 | 0.0240 | 0.0001 | 0.0216 | 0.0001 | 0.0023 |
| 10.64 to 12.16 | 0.0481 | 0.0002 | 0.0450 | 0.0000 | 0.0029 |
| 12.16 to 13.68 | 0.0693 | 0.0002 | 0.0634 | 0.0001 | 0.0057 |
| 13.68 to 15.20 | 0.0548 | 0.0002 | 0.0504 | 0.0001 | 0.0041 |
| 15.20 to 16.72 | 0.0430 | 0.0002 | 0.0399 | 0.0000 | 0.0028 |
| 16.72 to 18.24 | 0.0373 | 0.0000 | 0.0343 | 0.0000 | 0.0030 |
| 18.24 to 19.77 | 0.0694 | 0.0001 | 0.0660 | 0.0000 | 0.0033 |
| 19.77 to 21.29 | 0.0003 | 0.0000 | 0.0002 | 0.0000 | 0.0000 |
| 21.29 to 22.81 | 0.3077 | 0.0176 | 0.2885 | 0.0001 | 0.0016 |
| 22.81 to 24.33 | 0.0385 | 0.0029 | 0.0355 | 0.0000 | 0.0000 |
| 24.33 to 25.85 | 0.1538 | 0.1165 | 0.0373 | 0.0000 | 0.0000 |
| 30.41 to 31.93 | 0.0385 | 0.0023 | 0.0361 | 0.0000 | 0.0000 |
| 31.93 to 33.45 | 0.1154 | 0.0021 | 0.1132 | 0.0000 | 0.0000 |
| 38.01 to 39.53 | 0.0214 | 0.0144 | 0.0069 | 0.0000 | 0.0000 |
| 39.53 to 41.05 | 0.0717 | 0.0496 | 0.0221 | 0.0000 | 0.0000 |
| 41.05 to 42.57 | 0.0875 | 0.0623 | 0.0251 | 0.0000 | 0.0000 |
| 42.57 to 44.09 | 0.0628 | 0.0444 | 0.0184 | 0.0000 | 0.0000 |
| 44.09 to 45.61 | 0.0644 | 0.0448 | 0.0195 | 0.0000 | 0.0000 |

#### Heat capacity and entropy

With x = hν/kT, a mode adds k·x²eˣ/(eˣ − 1)² to the heat capacity, k[x/(eˣ − 1) − ln(1 − e⁻ˣ)] to the entropy, and hν/2 + kT ln(1 − e⁻ˣ) to the free energy. These are averaged over the mesh, and given per atom. The mean square frequency is 361.21 THz², which corresponds to a Debye temperature of (h/k)·√(5⟨ν²⟩/3) = 1178 K.

| T (K) | Free energy (meV) | Energy (meV) | Entropy (k) | Cv (k) | Cv (J/(g K)) |
| --- | --- | --- | --- | --- | --- |
| 0 | 85.50 | 85.50 | 0.0000 | 0.0000 | 0.0000 |
| 30 | 85.33 | 85.84 | 0.1958 | 0.3629 | 0.0801 |
| 40 | 85.11 | 86.23 | 0.3237 | 0.5333 | 0.1176 |
| 50 | 84.77 | 86.76 | 0.4600 | 0.6923 | 0.1527 |
| 75 | 83.41 | 88.62 | 0.8056 | 1.0157 | 0.2240 |
| 100 | 81.32 | 91.06 | 1.1307 | 1.2420 | 0.2740 |
| 125 | 78.56 | 93.92 | 1.4264 | 1.4066 | 0.3102 |
| 150 | 75.19 | 97.10 | 1.6947 | 1.5368 | 0.3390 |
| 200 | 66.85 | 104.19 | 2.1667 | 1.7465 | 0.3852 |
| 250 | 56.61 | 112.10 | 2.5755 | 1.9190 | 0.4233 |
| 300 | 44.72 | 120.69 | 2.9387 | 2.0655 | 0.4556 |
| 350 | 31.34 | 129.86 | 3.2667 | 2.1904 | 0.4831 |
| 400 | 16.61 | 139.54 | 3.5663 | 2.2965 | 0.5065 |
| 450 | 0.64 | 149.63 | 3.8421 | 2.3865 | 0.5264 |
| 500 | −16.47 | 160.08 | 4.0976 | 2.4628 | 0.5432 |
| 600 | −53.81 | 181.85 | 4.5578 | 2.5823 | 0.5696 |
| 700 | −94.87 | 204.49 | 4.9627 | 2.6690 | 0.5887 |
| 800 | −139.21 | 227.78 | 5.3235 | 2.7329 | 0.6028 |
| 900 | −186.51 | 251.55 | 5.6483 | 2.7808 | 0.6134 |
| 1000 | −236.47 | 275.68 | 5.9433 | 2.8174 | 0.6214 |

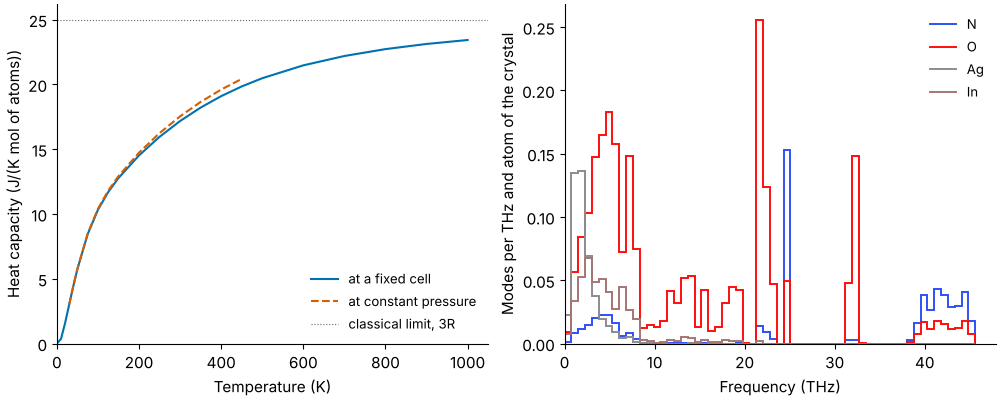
The lattice's heat capacity in S7 (left), and the density of the phonons from which it comes, divided among the elements by their shares of each mode's kinetic energy (right). The curve at constant pressure ends before the strain from warming passes 1.7% in the mean or 3% in one direction.

#### Stiffness

The cell was strained by ±0.6% in each of the six Voigt directions, with shears as engineering strains, and its atoms were relaxed each time. x, y and z are the Cartesian axes in which the conventional cell's unit vectors are a = (1.000, 0.000, 0.000), b = (0.191, 0.982, 0.000), c = (0.150, 0.074, 0.986). Stresses are in GPa, and positive in tension.

| Strain | xx | yy | zz | yz | xz | xy | Energy (meV/atom) | Largest shift (Å) |
| --- | --- | --- | --- | --- | --- | --- | --- | --- |
| +xx | 0.612 | 0.342 | 0.179 | 0.034 | 0.031 | 0.022 | 0.143 | 0.031 |
| −xx | −0.628 | −0.353 | −0.190 | −0.038 | −0.033 | −0.021 | 0.145 | 0.030 |
| +yy | 0.339 | 0.840 | 0.234 | 0.004 | 0.034 | 0.006 | 0.195 | 0.033 |
| −yy | −0.355 | −0.857 | −0.253 | −0.006 | −0.037 | −0.006 | 0.199 | 0.030 |
| +zz | 0.178 | 0.236 | 0.318 | 0.026 | 0.063 | 0.043 | 0.074 | 0.031 |
| −zz | −0.189 | −0.248 | −0.337 | −0.026 | −0.066 | −0.043 | 0.077 | 0.032 |
| +yz | 0.036 | 0.005 | 0.025 | 0.094 | 0.023 | 0.009 | 0.021 | 0.014 |
| −yz | −0.036 | −0.005 | −0.027 | −0.097 | −0.023 | −0.007 | 0.023 | 0.013 |
| +xz | 0.032 | 0.035 | 0.063 | 0.022 | 0.091 | 0.024 | 0.020 | 0.020 |
| −xz | −0.031 | −0.037 | −0.066 | −0.024 | −0.090 | −0.023 | 0.020 | 0.022 |
| +xy | 0.021 | 0.006 | 0.041 | 0.007 | 0.024 | 0.120 | 0.027 | 0.030 |
| −xy | −0.019 | −0.008 | −0.045 | −0.007 | −0.020 | −0.107 | 0.024 | 0.045 |

Each column of the stiffness is the difference between two such stresses over 0.012. So C₁₁ = (0.612 − (−0.628))/0.012 = 103.4 GPa. Making the matrix symmetric and giving it the relaxed structure's symmetry changes no entry by more than 0.2 GPa.

| C (GPa) | xx | yy | zz | yz | xz | xy |
| --- | --- | --- | --- | --- | --- | --- |
| xx | 103.4 | 57.9 | 30.6 | 6.0 | 5.3 | 3.5 |
| yy | 57.9 | 141.4 | 40.4 | 0.9 | 5.9 | 1.1 |
| zz | 30.6 | 40.4 | 54.6 | 4.3 | 10.8 | 7.2 |
| yz | 6.0 | 0.9 | 4.3 | 15.9 | 3.9 | 1.2 |
| xz | 5.3 | 5.9 | 10.8 | 3.9 | 15.0 | 3.8 |
| xy | 3.5 | 1.1 | 7.2 | 1.2 | 3.8 | 18.9 |

Its least eigenvalue is 10.3 GPa, so it resists every strain. Its inverse is the compliance S, and one over the sum of S's upper left nine entries is the static bulk modulus under even pressure, 41.4 GPa.

#### Grüneisen parameters

The force constants were calculated again in each of the twelve strained cells. A mode with eigenvector e and angular frequency ω then has γᵢ = −⟨e|∂D/∂εᵢ|e⟩/(2ω²) = −∂ln ω/∂εᵢ, where D is the dynamical matrix, and its volume parameter is the mean of γ along x, y and z. The optical modes at Γ are these. Modes within 0.005 THz share their mean. No separate long-range electric term is added to the phonons, so the splitting of longitudinal from transverse optical modes is missing at Γ and rough near it.

| Mode | THz | Mostly | γ xx | γ yy | γ zz | γ volume |
| --- | --- | --- | --- | --- | --- | --- |
| 4 | 0.64 | Ag 73% | −6.46 | 1.02 | 1.15 | −1.43 |
| 5 | 0.92 | Ag 62% | 3.65 | −2.16 | 0.28 | 0.59 |
| 6 | 1.03 | Ag 59% | −1.99 | 0.05 | −0.09 | −0.67 |
| 7 | 1.09 | Ag 72% | −1.92 | −1.31 | −0.15 | −1.13 |
| 8 | 1.13 | Ag 56% | −0.56 | 0.74 | −0.05 | 0.04 |
| 9 | 1.20 | Ag 69% | −0.93 | −1.88 | −1.44 | −1.42 |
| 10 | 1.22 | Ag 64% | 1.16 | 1.00 | 3.19 | 1.78 |
| 11 | 1.47 | Ag 47% | −0.59 | 0.54 | 0.57 | 0.17 |
| 12 | 1.47 | O 54% | 3.88 | −2.28 | −2.19 | −0.20 |
| 13 | 1.50 | O 37% | 1.13 | −1.02 | −0.37 | −0.09 |
| 14 | 1.57 | Ag 59% | 1.82 | 2.94 | 2.75 | 2.50 |
| 15 | 1.69 | Ag 56% | 2.10 | 1.31 | 0.35 | 1.25 |
| 16 | 1.81 | O 42% | 0.10 | 1.45 | −0.31 | 0.42 |
| 17 | 1.83 | Ag 44% | 1.77 | 2.12 | 3.25 | 2.38 |
| 18 | 1.90 | Ag 51% | 0.62 | −0.22 | 0.32 | 0.24 |
| 19 | 2.01 | Ag 55% | 1.09 | 0.63 | 2.89 | 1.54 |
| 20 | 2.04 | O 39% | 0.36 | −0.05 | 0.59 | 0.30 |
| 21 | 2.15 | Ag 49% | −0.43 | 1.05 | 0.13 | 0.25 |
| 22 | 2.21 | Ag 40% | 0.94 | −0.06 | 0.94 | 0.61 |
| 23 | 2.22 | Ag 43% | 0.30 | 1.67 | 2.14 | 1.37 |
| 24 | 2.27 | Ag 42% | −0.06 | 0.47 | 0.80 | 0.40 |
| 25 | 2.36 | O 46% | 2.07 | −0.28 | 1.06 | 0.95 |
| 26 | 2.44 | O 47% | 1.99 | 1.78 | 1.15 | 1.64 |
| 27 | 2.49 | Ag 43% | 1.73 | 2.27 | 2.21 | 2.07 |
| 28 | 2.65 | Ag 40% | 0.23 | 1.98 | 2.09 | 1.43 |
| 29 | 2.72 | In 46% | 0.14 | 1.00 | 1.12 | 0.75 |
| 30 | 2.76 | O 43% | −0.11 | 0.44 | 0.68 | 0.34 |
| 31 | 2.83 | O 68% | 2.02 | 2.54 | 2.60 | 2.39 |
| 32 | 2.86 | O 48% | 0.13 | 0.87 | 0.48 | 0.49 |
| 33 | 3.06 | O 61% | 1.05 | 1.20 | 1.48 | 1.24 |
| 34 | 3.07 | O 42% | 1.74 | 2.15 | 2.64 | 2.18 |
| 35 | 3.16 | O 63% | 1.69 | 0.92 | 1.29 | 1.30 |
| 36 | 3.21 | O 55% | 0.92 | 1.12 | 1.18 | 1.08 |
| 37 | 3.31 | O 65% | 2.07 | 2.78 | 2.14 | 2.33 |
| 38 | 3.42 | O 54% | 1.38 | 0.46 | 1.78 | 1.21 |
| 39 | 3.45 | O 69% | 1.58 | 0.96 | 1.26 | 1.27 |
| 40 | 3.54 | O 51% | 2.30 | 1.44 | 1.83 | 1.86 |
| 41 | 3.64 | O 49% | 1.65 | 0.54 | 0.86 | 1.02 |
| 42 | 3.66 | O 58% | 0.32 | 0.65 | 1.42 | 0.80 |
| 43 | 3.74 | O 46% | 1.92 | 1.01 | 1.31 | 1.41 |
| 44 | 3.80 | O 52% | 0.20 | −0.02 | 0.68 | 0.29 |
| 45 | 3.84 | O 40% | 0.60 | 1.52 | 1.54 | 1.22 |
| 46 | 4.02 | O 76% | 0.60 | 1.52 | 1.24 | 1.12 |
| 47 | 4.08 | O 72% | 0.59 | 0.01 | 0.52 | 0.38 |
| 48 | 4.24 | O 62% | 0.76 | 0.83 | 0.81 | 0.80 |
| 49 | 4.25 | O 73% | 2.10 | 1.48 | 1.83 | 1.80 |
| 50 | 4.33 | O 74% | 1.39 | −0.13 | 0.75 | 0.67 |
| 51 | 4.35 | In 54% | 1.12 | 1.36 | 0.83 | 1.10 |
| 52 | 4.39 | O 45% | 1.38 | 1.21 | 0.93 | 1.17 |
| 53 | 4.52 | O 79% | 1.64 | 1.66 | 1.77 | 1.69 |
| 54 | 4.59 | O 71% | 1.26 | 1.00 | 0.79 | 1.02 |
| 55 | 4.69 | O 71% | 1.34 | 0.55 | 0.79 | 0.89 |
| 56 | 4.71 | O 69% | 1.29 | 1.95 | 1.70 | 1.65 |
| 57 | 4.80 | O 76% | 1.61 | 1.07 | 1.08 | 1.26 |
| 58 | 4.96 | O 77% | 1.15 | 1.47 | 1.83 | 1.48 |
| 59 | 4.99 | O 84% | 0.98 | 0.70 | 0.99 | 0.89 |
| 60 | 5.08 | O 76% | 1.43 | 1.00 | 1.87 | 1.43 |
| 61 | 5.10 | O 82% | 0.88 | 0.85 | 1.17 | 0.97 |
| 62 | 5.19 | O 87% | 0.80 | −0.88 | 0.31 | 0.07 |
| 63 | 5.35 | O 82% | 1.01 | 0.92 | 0.90 | 0.95 |
| 64 | 5.42 | O 80% | 0.86 | 1.02 | 1.12 | 1.00 |
| 65 | 5.47 | O 77% | 0.74 | 1.49 | 1.75 | 1.33 |
| 66 | 5.52 | O 85% | 0.92 | 0.17 | 0.49 | 0.53 |
| 67 | 5.68 | O 87% | 0.80 | −0.17 | 0.52 | 0.39 |
| 68 | 5.88 | O 89% | 1.10 | 1.54 | 1.58 | 1.41 |
| 69 | 5.93 | O 81% | 0.26 | 0.74 | 0.54 | 0.52 |
| 70 | 6.05 | O 82% | 1.04 | 1.72 | 1.61 | 1.46 |
| 71 | 6.19 | O 82% | 0.80 | 1.03 | 1.70 | 1.18 |
| 72 | 6.27 | In 65% | 0.72 | 1.29 | 1.03 | 1.01 |
| 73 | 6.44 | In 73% | 1.03 | 0.61 | 0.53 | 0.72 |
| 74 | 6.52 | In 71% | 1.10 | 0.78 | 0.55 | 0.81 |
| 75 | 6.68 | O 71% | 1.01 | 1.13 | 0.72 | 0.95 |
| 76 | 6.77 | In 51% | 1.00 | 0.79 | 0.61 | 0.80 |
| 77 | 6.92 | O 79% | 1.19 | 0.58 | 1.18 | 0.98 |
| 78 | 6.94 | O 89% | 0.74 | 1.11 | 1.32 | 1.06 |
| 79 | 7.08 | O 91% | 0.84 | 1.11 | 1.08 | 1.01 |
| 80 | 7.11 | O 86% | 0.75 | 1.45 | 1.33 | 1.18 |
| 81 | 7.19 | O 89% | 0.50 | 0.48 | 0.84 | 0.61 |
| 82 | 7.29 | O 80% | 0.38 | 0.43 | 0.85 | 0.56 |
| 83 | 7.43 | O 77% | 0.71 | 0.83 | 1.13 | 0.89 |
| 84 | 7.62 | O 85% | 0.71 | 0.70 | 0.90 | 0.77 |
| 85 | 7.80 | O 72% | 0.36 | 1.36 | 1.37 | 1.03 |
| 86 | 7.89 | O 88% | 0.39 | −0.09 | 0.62 | 0.31 |
| 87 | 8.20 | In 53% | 1.46 | 0.64 | 0.13 | 0.74 |
| 88 | 8.46 | O 69% | 1.05 | 0.54 | 0.29 | 0.63 |
| 89 | 9.88 | O 90% | 0.41 | 2.02 | 1.10 | 1.18 |
| 90 | 10.19 | O 99% | 3.22 | 1.51 | 0.53 | 1.75 |
| 91 | 11.64 | O 89% | 0.58 | 1.53 | −0.43 | 0.56 |
| 92 | 11.82 | O 93% | 1.00 | 2.15 | 0.70 | 1.28 |
| 93 | 12.81 | O 85% | 2.88 | 1.73 | 0.37 | 1.66 |
| 94 | 13.01 | O 92% | 1.17 | 1.31 | 0.48 | 0.98 |
| 95 | 13.49 | O 88% | 2.02 | 1.25 | 0.63 | 1.30 |
| 96 | 13.89 | O 91% | 1.80 | 0.88 | 0.44 | 1.04 |
| 97 | 13.90 | O 91% | 1.56 | 0.79 | 0.59 | 0.98 |
| 98 | 14.43 | O 96% | 2.34 | 1.18 | 0.27 | 1.26 |
| 99 | 15.20 | O 91% | 1.42 | 1.04 | 0.50 | 0.99 |
| 100 | 15.45 | O 99% | 1.97 | 1.23 | 0.15 | 1.12 |
| 101 | 15.97 | O 91% | 0.67 | 1.24 | 0.61 | 0.84 |
| 102 | 17.82 | O 91% | 1.32 | 2.47 | 0.47 | 1.42 |
| 103 | 18.10 | O 93% | 0.45 | 1.26 | 0.39 | 0.70 |
| 104 | 18.63 | O 97% | 0.81 | 1.19 | 0.35 | 0.78 |
| 105 | 18.91 | O 95% | 1.41 | 2.42 | 0.26 | 1.36 |
| 106 | 19.50 | O 98% | 0.71 | 1.15 | 0.23 | 0.70 |
| 107 | 21.30 | O 94% | 0.07 | 0.48 | 0.17 | 0.24 |
| 108 | 21.42 | O 95% | 0.77 | 1.85 | 0.26 | 0.96 |
| 109 | 21.47 | O 94% | 0.14 | 0.37 | 0.17 | 0.23 |
| 110 | 21.52 | O 94% | 0.07 | 0.12 | −0.06 | 0.04 |
| 111 | 21.52 | O 94% | 0.11 | 0.60 | 0.15 | 0.29 |
| 112 | 21.56 | O 93% | 0.08 | 0.62 | 0.07 | 0.26 |
| 113 | 21.57 | O 94% | 0.07 | 0.49 | 0.07 | 0.21 |
| 114 | 21.67 | O 94% | 0.01 | 0.23 | 0.00 | 0.08 |
| 115 | 21.86 | O 92% | 0.02 | 0.21 | 0.23 | 0.15 |
| 116 | 21.94 | O 96% | 0.89 | 2.06 | 0.24 | 1.06 |
| 117 | 22.04 | O 93% | 0.03 | 0.14 | −0.07 | 0.03 |
| 118 | 22.07 | O 93% | 0.16 | 0.24 | 0.01 | 0.14 |
| 119 | 22.14 | O 93% | 0.11 | 0.27 | 0.14 | 0.18 |
| 120 | 22.29 | O 94% | 0.04 | 0.17 | 0.15 | 0.12 |
| 121 | 22.65 | O 92% | 0.20 | 0.12 | 0.12 | 0.15 |
| 122 | 22.78 | O 93% | 0.12 | 0.13 | 0.19 | 0.15 |
| 123 | 22.83 | O 92% | 0.12 | 0.10 | 0.29 | 0.17 |
| 124 | 22.89 | O 92% | 0.25 | 0.17 | 0.23 | 0.22 |
| 125 | 24.52 | N 76% | −0.03 | 0.01 | 0.04 | 0.00 |
| 126 | 24.58 | N 77% | −0.04 | 0.00 | 0.01 | −0.01 |
| 127 | 24.60 | N 75% | −0.03 | −0.05 | 0.01 | −0.03 |
| 128 | 24.67 | N 75% | −0.04 | −0.03 | 0.02 | −0.02 |
| 129 | 24.77 | N 77% | −0.01 | 0.00 | 0.01 | 0.00 |
| 130 | 24.85 | N 76% | 0.05 | −0.06 | 0.00 | 0.00 |
| 131 | 24.89 | N 76% | 0.03 | 0.03 | 0.02 | 0.03 |
| 132 | 24.90 | N 75% | 0.04 | 0.02 | 0.01 | 0.02 |
| 133 | 31.40 | O 92% | −0.07 | 0.04 | −0.05 | −0.03 |
| 134 | 31.69 | O 96% | 0.02 | 0.08 | 0.06 | 0.05 |
| 135 | 32.11 | O 95% | 0.19 | 0.18 | 0.43 | 0.27 |
| 136 | 32.25 | O 97% | 0.10 | 0.36 | 0.32 | 0.26 |
| 137 | 32.42 | O 100% | 0.14 | 0.13 | 0.18 | 0.15 |
| 138 | 32.49 | O 100% | 0.06 | 0.15 | 0.11 | 0.11 |
| 139 | 32.55 | O 98% | 0.02 | 0.35 | 0.33 | 0.24 |
| 140 | 32.68 | O 100% | 0.13 | 0.16 | 0.19 | 0.16 |
| 141 | 38.74 | N 67% | −0.04 | 0.04 | 0.08 | 0.03 |
| 142 | 39.76 | N 69% | 0.10 | 0.32 | 0.28 | 0.23 |
| 143 | 39.81 | N 69% | 0.11 | 0.30 | 0.27 | 0.23 |
| 144 | 40.11 | N 68% | 0.13 | 0.24 | 0.32 | 0.23 |
| 145 | 40.82 | N 70% | 0.05 | 0.46 | 0.40 | 0.30 |
| 146 | 41.13 | N 71% | 0.11 | 0.69 | 0.20 | 0.34 |
| 147 | 41.47 | N 70% | 0.22 | 0.09 | 0.06 | 0.12 |
| 148 | 41.61 | N 72% | 0.07 | 0.29 | 0.14 | 0.17 |
| 149 | 42.36 | N 72% | −0.01 | −0.20 | 0.13 | −0.03 |
| 150 | 42.71 | N 71% | 0.21 | 0.36 | 0.13 | 0.24 |
| 151 | 43.13 | N 71% | 0.10 | −0.08 | 0.11 | 0.04 |
| 152 | 43.66 | N 70% | 0.27 | 0.06 | −0.09 | 0.08 |
| 153 | 44.02 | N 71% | 0.19 | −0.12 | −0.11 | −0.02 |
| 154 | 44.41 | N 69% | 0.17 | 0.24 | 0.17 | 0.19 |
| 155 | 44.66 | N 70% | 0.16 | 0.22 | 0.11 | 0.16 |
| 156 | 45.16 | N 69% | 0.27 | 0.08 | 0.06 | 0.14 |

Over the whole mesh, with the branches numbered by frequency at each wave vector:

| Branch | Range (THz) | Mean γ | Its standard deviation | Heat capacity at 300 K (k) | Mostly |
| --- | --- | --- | --- | --- | --- |
| 1 | 0.22 to 0.80 | −0.03 | 3.26 | 0.999 | Ag 57% |
| 2 | 0.25 to 0.93 | −0.17 | 1.43 | 0.999 | Ag 58% |
| 3 | 0.53 to 1.00 | 0.30 | 1.12 | 0.998 | Ag 61% |
| 4 | 0.68 to 1.07 | 0.71 | 0.80 | 0.998 | Ag 64% |
| 5 | 0.88 to 1.17 | 0.08 | 0.81 | 0.998 | Ag 62% |
| 6 | 0.98 to 1.25 | 0.12 | 1.02 | 0.997 | Ag 62% |
| 7 | 1.06 to 1.34 | 0.20 | 0.92 | 0.997 | Ag 60% |
| 8 | 1.14 to 1.40 | 0.05 | 1.08 | 0.997 | Ag 55% |
| 9 | 1.20 to 1.48 | 0.39 | 0.75 | 0.996 | Ag 56% |
| 10 | 1.25 to 1.56 | 0.38 | 0.72 | 0.996 | Ag 50% |
| 11 | 1.37 to 1.62 | 0.82 | 0.60 | 0.995 | Ag 49% |
| 12 | 1.43 to 1.69 | 0.85 | 0.63 | 0.995 | Ag 47% |
| 13 | 1.51 to 1.73 | 0.93 | 0.55 | 0.994 | Ag 50% |
| 14 | 1.58 to 1.80 | 0.86 | 0.61 | 0.994 | Ag 49% |
| 15 | 1.69 to 1.88 | 0.95 | 0.56 | 0.993 | Ag 50% |
| 16 | 1.76 to 1.92 | 1.01 | 0.51 | 0.993 | Ag 49% |
| 17 | 1.83 to 1.97 | 1.02 | 0.64 | 0.992 | Ag 47% |
| 18 | 1.89 to 2.09 | 0.95 | 0.45 | 0.992 | Ag 47% |
| 19 | 1.95 to 2.11 | 1.06 | 0.43 | 0.991 | Ag 48% |
| 20 | 2.04 to 2.19 | 1.07 | 0.41 | 0.991 | Ag 47% |
| 21 | 2.09 to 2.26 | 1.19 | 0.42 | 0.990 | Ag 48% |
| 22 | 2.14 to 2.37 | 1.07 | 0.38 | 0.989 | Ag 41% |
| 23 | 2.20 to 2.43 | 1.02 | 0.41 | 0.989 | Ag 40% |
| 24 | 2.28 to 2.48 | 0.97 | 0.42 | 0.988 | Ag 35% |
| 25 | 2.33 to 2.55 | 1.16 | 0.37 | 0.987 | Ag 35% |
| 26 | 2.40 to 2.62 | 1.34 | 0.51 | 0.986 | O 40% |
| 27 | 2.49 to 2.72 | 1.23 | 0.42 | 0.986 | O 41% |
| 28 | 2.60 to 2.76 | 1.03 | 0.55 | 0.985 | O 39% |
| 29 | 2.65 to 2.81 | 0.94 | 0.45 | 0.984 | O 41% |
| 30 | 2.72 to 2.92 | 0.86 | 0.42 | 0.983 | O 41% |
| 31 | 2.81 to 3.01 | 0.87 | 0.35 | 0.982 | O 48% |
| 32 | 2.87 to 3.10 | 1.24 | 0.39 | 0.981 | O 55% |
| 33 | 2.94 to 3.14 | 1.45 | 0.52 | 0.980 | O 49% |
| 34 | 3.06 to 3.24 | 1.27 | 0.46 | 0.979 | O 52% |
| 35 | 3.13 to 3.35 | 1.42 | 0.40 | 0.978 | O 54% |
| 36 | 3.20 to 3.41 | 1.53 | 0.34 | 0.977 | O 57% |
| 37 | 3.29 to 3.49 | 1.35 | 0.33 | 0.976 | O 59% |
| 38 | 3.36 to 3.53 | 1.32 | 0.33 | 0.975 | O 60% |
| 39 | 3.45 to 3.64 | 1.56 | 0.34 | 0.974 | O 61% |
| 40 | 3.51 to 3.71 | 1.50 | 0.38 | 0.973 | O 61% |
| 41 | 3.60 to 3.76 | 1.41 | 0.34 | 0.972 | O 62% |
| 42 | 3.66 to 3.84 | 1.31 | 0.34 | 0.971 | O 63% |
| 43 | 3.72 to 3.92 | 1.19 | 0.36 | 0.969 | O 61% |
| 44 | 3.81 to 3.99 | 0.98 | 0.37 | 0.968 | O 57% |
| 45 | 3.87 to 4.04 | 1.08 | 0.28 | 0.967 | O 61% |
| 46 | 3.94 to 4.12 | 1.22 | 0.30 | 0.966 | O 65% |
| 47 | 4.03 to 4.20 | 1.16 | 0.35 | 0.965 | O 64% |
| 48 | 4.11 to 4.30 | 0.98 | 0.28 | 0.963 | O 62% |
| 49 | 4.18 to 4.35 | 1.20 | 0.27 | 0.962 | O 66% |
| 50 | 4.25 to 4.44 | 1.16 | 0.31 | 0.961 | O 65% |
| 51 | 4.32 to 4.55 | 1.18 | 0.31 | 0.959 | O 67% |
| 52 | 4.37 to 4.58 | 1.18 | 0.27 | 0.958 | O 68% |
| 53 | 4.46 to 4.66 | 1.18 | 0.25 | 0.957 | O 69% |
| 54 | 4.49 to 4.74 | 1.10 | 0.29 | 0.955 | O 67% |
| 55 | 4.57 to 4.82 | 1.02 | 0.28 | 0.954 | O 67% |
| 56 | 4.69 to 4.87 | 1.12 | 0.24 | 0.953 | O 67% |
| 57 | 4.77 to 4.95 | 1.10 | 0.21 | 0.951 | O 68% |
| 58 | 4.83 to 5.04 | 1.03 | 0.19 | 0.950 | O 71% |
| 59 | 4.93 to 5.11 | 0.96 | 0.19 | 0.948 | O 71% |
| 60 | 5.00 to 5.16 | 0.98 | 0.26 | 0.947 | O 71% |
| 61 | 5.08 to 5.26 | 0.93 | 0.28 | 0.945 | O 74% |
| 62 | 5.15 to 5.32 | 0.78 | 0.27 | 0.944 | O 75% |
| 63 | 5.22 to 5.38 | 0.75 | 0.23 | 0.942 | O 76% |
| 64 | 5.33 to 5.47 | 0.82 | 0.18 | 0.940 | O 77% |
| 65 | 5.37 to 5.51 | 0.92 | 0.24 | 0.939 | O 75% |
| 66 | 5.46 to 5.63 | 0.80 | 0.22 | 0.937 | O 74% |
| 67 | 5.52 to 5.82 | 0.89 | 0.25 | 0.935 | O 76% |
| 68 | 5.56 to 5.93 | 0.94 | 0.19 | 0.933 | O 73% |
| 69 | 5.66 to 5.96 | 0.94 | 0.19 | 0.930 | O 74% |
| 70 | 5.76 to 6.07 | 1.11 | 0.21 | 0.928 | O 77% |
| 71 | 5.88 to 6.19 | 1.21 | 0.24 | 0.926 | O 71% |
| 72 | 6.03 to 6.35 | 0.94 | 0.17 | 0.922 | O 57% |
| 73 | 6.18 to 6.46 | 0.80 | 0.15 | 0.919 | O 51% |
| 74 | 6.31 to 6.76 | 0.80 | 0.08 | 0.914 | In 56% |
| 75 | 6.53 to 6.80 | 1.06 | 0.13 | 0.910 | O 66% |
| 76 | 6.71 to 6.91 | 0.99 | 0.14 | 0.907 | O 72% |
| 77 | 6.79 to 6.97 | 1.05 | 0.10 | 0.905 | O 76% |
| 78 | 6.86 to 7.04 | 1.05 | 0.16 | 0.903 | O 80% |
| 79 | 6.94 to 7.10 | 1.02 | 0.13 | 0.901 | O 80% |
| 80 | 7.01 to 7.17 | 0.92 | 0.17 | 0.900 | O 78% |
| 81 | 7.04 to 7.27 | 0.88 | 0.16 | 0.898 | O 80% |
| 82 | 7.18 to 7.34 | 0.61 | 0.14 | 0.894 | O 82% |
| 83 | 7.40 to 7.48 | 0.89 | 0.14 | 0.890 | O 78% |
| 84 | 7.44 to 7.66 | 0.75 | 0.10 | 0.886 | O 78% |
| 85 | 7.60 to 7.89 | 0.72 | 0.17 | 0.881 | O 72% |
| 86 | 7.72 to 8.03 | 0.82 | 0.20 | 0.878 | O 72% |
| 87 | 8.02 to 8.22 | 0.53 | 0.24 | 0.871 | O 72% |
| 88 | 8.21 to 8.63 | 0.36 | 0.08 | 0.862 | O 85% |
| 89 | 9.59 to 10.04 | 1.26 | 0.06 | 0.819 | O 87% |
| 90 | 10.24 to 11.34 | 1.34 | 0.36 | 0.783 | O 96% |
| 91 | 11.49 to 12.12 | 1.01 | 0.26 | 0.750 | O 92% |
| 92 | 11.83 to 12.33 | 1.14 | 0.14 | 0.740 | O 95% |
| 93 | 12.59 to 13.03 | 1.20 | 0.21 | 0.713 | O 92% |
| 94 | 12.79 to 13.38 | 1.27 | 0.11 | 0.703 | O 91% |
| 95 | 13.34 to 13.71 | 1.23 | 0.05 | 0.689 | O 91% |
| 96 | 13.57 to 13.90 | 1.11 | 0.04 | 0.679 | O 91% |
| 97 | 13.91 to 14.48 | 1.10 | 0.10 | 0.664 | O 92% |
| 98 | 14.21 to 14.78 | 1.17 | 0.09 | 0.653 | O 93% |
| 99 | 14.94 to 15.49 | 1.07 | 0.08 | 0.620 | O 93% |
| 100 | 15.27 to 15.81 | 1.02 | 0.11 | 0.613 | O 93% |
| 101 | 16.03 to 17.51 | 0.86 | 0.06 | 0.567 | O 91% |
| 102 | 17.82 to 17.95 | 1.25 | 0.15 | 0.527 | O 92% |
| 103 | 18.11 to 18.50 | 0.80 | 0.11 | 0.512 | O 94% |
| 104 | 18.61 to 18.81 | 0.88 | 0.10 | 0.499 | O 96% |
| 105 | 18.86 to 19.50 | 1.07 | 0.19 | 0.481 | O 95% |
| 106 | 19.36 to 19.78 | 0.85 | 0.17 | 0.470 | O 95% |
| 107 | 21.30 to 21.31 | 0.23 | 0.01 | 0.411 | O 94% |
| 108 | 21.41 to 21.46 | 0.80 | 0.24 | 0.407 | O 95% |
| 109 | 21.47 to 21.48 | 0.32 | 0.16 | 0.406 | O 94% |
| 110 | 21.50 to 21.52 | 0.11 | 0.06 | 0.405 | O 94% |
| 111 | 21.51 to 21.53 | 0.22 | 0.07 | 0.404 | O 94% |
| 112 | 21.56 to 21.57 | 0.25 | 0.02 | 0.403 | O 94% |
| 113 | 21.57 to 21.59 | 0.27 | 0.08 | 0.403 | O 94% |
| 114 | 21.67 to 21.69 | 0.08 | 0.01 | 0.400 | O 94% |
| 115 | 21.78 to 21.86 | 0.56 | 0.43 | 0.395 | O 94% |
| 116 | 21.85 to 21.95 | 0.74 | 0.40 | 0.393 | O 95% |
| 117 | 22.04 to 22.05 | 0.01 | 0.01 | 0.388 | O 93% |
| 118 | 22.06 to 22.08 | 0.12 | 0.01 | 0.387 | O 93% |
| 119 | 22.13 to 22.15 | 0.18 | 0.00 | 0.385 | O 93% |
| 120 | 22.29 to 22.30 | 0.12 | 0.00 | 0.381 | O 94% |
| 121 | 22.64 to 22.65 | 0.14 | 0.00 | 0.370 | O 92% |
| 122 | 22.77 to 22.78 | 0.14 | 0.00 | 0.366 | O 93% |
| 123 | 22.83 to 22.85 | 0.18 | 0.00 | 0.364 | O 93% |
| 124 | 22.87 to 22.90 | 0.20 | 0.01 | 0.363 | O 92% |
| 125 | 24.52 to 24.55 | 0.01 | 0.00 | 0.316 | N 76% |
| 126 | 24.59 to 24.66 | −0.01 | 0.01 | 0.314 | N 77% |
| 127 | 24.60 to 24.71 | −0.02 | 0.01 | 0.313 | N 75% |
| 128 | 24.67 to 24.74 | −0.01 | 0.01 | 0.312 | N 75% |
| 129 | 24.75 to 24.79 | 0.00 | 0.01 | 0.310 | N 76% |
| 130 | 24.80 to 24.85 | −0.01 | 0.00 | 0.309 | N 76% |
| 131 | 24.84 to 24.89 | 0.01 | 0.01 | 0.308 | N 75% |
| 132 | 24.90 to 24.91 | 0.04 | 0.01 | 0.307 | N 76% |
| 133 | 31.39 to 31.42 | −0.02 | 0.00 | 0.168 | O 92% |
| 134 | 31.68 to 31.71 | 0.05 | 0.00 | 0.164 | O 96% |
| 135 | 32.11 to 32.14 | 0.26 | 0.00 | 0.157 | O 95% |
| 136 | 32.24 to 32.27 | 0.26 | 0.00 | 0.155 | O 97% |
| 137 | 32.41 to 32.43 | 0.15 | 0.00 | 0.152 | O 100% |
| 138 | 32.49 to 32.50 | 0.11 | 0.00 | 0.151 | O 100% |
| 139 | 32.55 to 32.59 | 0.24 | 0.00 | 0.150 | O 98% |
| 140 | 32.68 to 32.69 | 0.16 | 0.00 | 0.148 | O 100% |
| 141 | 38.76 to 39.26 | 0.05 | 0.02 | 0.077 | N 68% |
| 142 | 39.48 to 39.86 | 0.16 | 0.10 | 0.071 | N 68% |
| 143 | 39.81 to 40.10 | 0.26 | 0.04 | 0.069 | N 69% |
| 144 | 40.14 to 40.55 | 0.23 | 0.03 | 0.066 | N 69% |
| 145 | 40.72 to 41.16 | 0.30 | 0.02 | 0.062 | N 70% |
| 146 | 41.12 to 41.40 | 0.32 | 0.04 | 0.059 | N 71% |
| 147 | 41.41 to 41.67 | 0.26 | 0.08 | 0.058 | N 71% |
| 148 | 41.66 to 42.34 | 0.13 | 0.07 | 0.055 | N 71% |
| 149 | 42.13 to 42.47 | 0.06 | 0.09 | 0.053 | N 72% |
| 150 | 42.45 to 42.98 | 0.11 | 0.11 | 0.051 | N 71% |
| 151 | 42.70 to 43.25 | 0.04 | 0.04 | 0.049 | N 71% |
| 152 | 43.70 to 44.01 | 0.02 | 0.03 | 0.044 | N 70% |
| 153 | 43.93 to 44.44 | 0.07 | 0.04 | 0.043 | N 71% |
| 154 | 44.36 to 44.58 | 0.17 | 0.01 | 0.041 | N 70% |
| 155 | 44.55 to 44.90 | 0.13 | 0.02 | 0.040 | N 70% |
| 156 | 45.03 to 45.61 | 0.15 | 0.01 | 0.038 | N 70% |

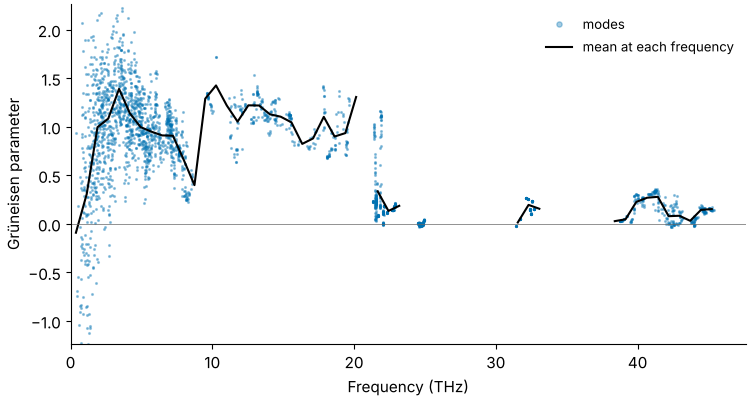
The volume Grüneisen parameters of 2,500 modes of S7 picked at random from the mesh, of which 31 lie outside the plot. A positive one softens as the crystal swells. Modes with a negative one hold 5.9% of the heat capacity at 300 K.

#### Expansion to first order

Warming at a fixed cell builds up a thermal pressure, positive in compression, whose slope with temperature is Σ c·γᵢ/V over the modes, where c is a mode's heat capacity. Letting the cell yield turns that into α = S·Σ c·γ/V. At 300 K, Cv = 2.0655 k per atom and V = 12.488 Å³ per atom, so Cv/V = 2.2836 MPa/K.

| Direction | γ, weighted by heat capacity | Thermal pressure's slope (MPa/K) | α (10⁻⁶/K) |
| --- | --- | --- | --- |
| xx | 0.870 | 1.987 | 6.71 |
| yy | 0.847 | 1.933 | 1.23 |
| zz | 0.912 | 2.082 | 43.25 |
| yz | 0.276 | 0.631 | 41.99 |
| xz | −0.163 | −0.373 | −71.03 |
| xy | 0.104 | 0.238 | 6.54 |

The first three add up to a volume coefficient of 51.2×10⁻⁶/K, and the shears are engineering strains. The tensor's principal values are −23.6, 5.8, 68.9×10⁻⁶/K. Zero-point motion alone swells the static cell by 0.86% in volume. The heat capacity at constant pressure adds T·V·α·C·α, which is 0.0435 k per atom at 300 K.

| T (K) | γ = αBV/Cv | α along a (10⁻⁶/K) | along b | along c | α volume | Volume over the static one (%) | Cp (J/(K mol of atoms)) |
| --- | --- | --- | --- | --- | --- | --- | --- |
| 30 | 0.941 | −1.83 | 3.06 | 7.32 | 9.11 | 0.865 | 3.022 |
| 40 | 1.022 | −1.11 | 2.81 | 11.33 | 14.54 | 0.877 | 4.443 |
| 50 | 1.065 | −0.33 | 2.44 | 15.11 | 19.67 | 0.894 | 5.773 |
| 75 | 1.096 | 1.30 | 1.72 | 22.43 | 29.71 | 0.957 | 8.486 |
| 100 | 1.093 | 2.48 | 1.40 | 27.00 | 36.20 | 1.040 | 10.400 |
| 125 | 1.079 | 3.41 | 1.34 | 29.78 | 40.49 | 1.136 | 11.802 |
| 150 | 1.060 | 4.19 | 1.43 | 31.52 | 43.47 | 1.241 | 12.921 |
| 200 | 1.015 | 5.38 | 1.82 | 33.39 | 47.30 | 1.469 | 14.736 |
| 250 | 0.970 | 6.18 | 2.26 | 34.31 | 49.64 | 1.712 | 16.244 |
| 300 | 0.929 | 6.72 | 2.65 | 34.85 | 51.20 | 1.964 | 17.535 |
| 350 | 0.895 | 7.09 | 2.97 | 35.22 | 52.30 | 2.223 | 18.647 |
| 400 | 0.867 | 7.36 | 3.22 | 35.49 | 53.12 | 2.487 | 19.602 |
| 450 | 0.844 | 7.55 | 3.42 | 35.70 | 53.75 | 2.754 | 20.424 |

Under 30 K the mesh is too coarse for the few modes that count. By 500 K the strain from warming has passed 1.7% in the mean or 3% in one direction, and a theory of first order gives no value.

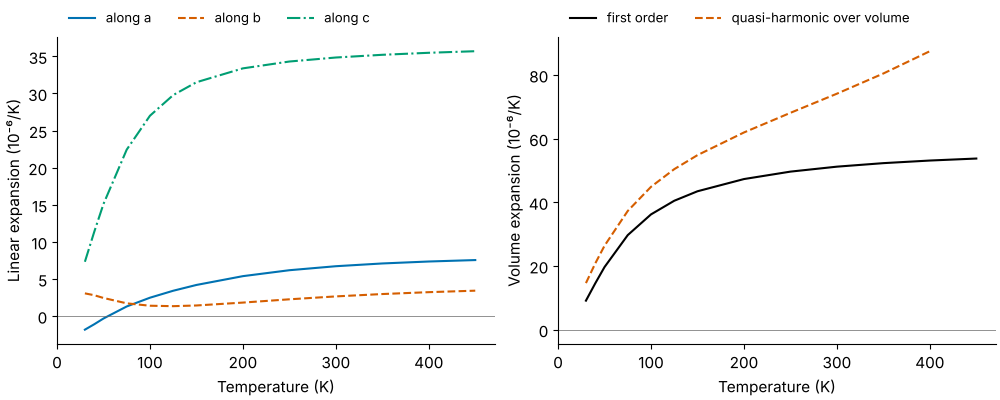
The coefficients of thermal expansion of S7, along the conventional cell's axes to first order (left) and of its volume (right). The first-order curves end before the strain from warming passes 1.7% in the mean or 3% in one direction. The quasi-harmonic curve ends where its least free energy leaves the volumes in the fit, or at 1,000 K.

#### The quasi-harmonic approximation over volume

At each of these volumes the cell's shape and the atoms were relaxed in the static potential, and the phonons were calculated again. Energies are in meV per atom, the static one being measured from the static minimum.

| Change (%) | Volume (Å³/atom) | Static energy | Static pressure (GPa) | Lowest mode (THz) | Mean (THz) | Phonons' free energy at 0 K | 300 K | 600 K | 900 K | In the fit |
| --- | --- | --- | --- | --- | --- | --- | --- | --- | --- | --- |
| −3.5 | 12.051 | 2.20 | 1.711 | 0.20 | 13.959 | 86.60 | 46.94 | −49.82 | −180.68 | yes |
| −2.0 | 12.238 | 0.68 | 0.907 | 0.22 | 13.878 | 86.09 | 46.07 | −51.35 | −182.91 | yes |
| −1.0 | 12.363 | 0.17 | 0.430 | 0.21 | 13.828 | 85.78 | 45.43 | −52.51 | −184.60 | yes |
| 0.0 | 12.488 | 0.00 | 0.001 | 0.21 | 13.782 | 85.50 | 44.72 | −53.80 | −186.50 | yes |
| 1.0 | 12.613 | 0.15 | −0.388 | 0.22 | 13.740 | 85.23 | 44.10 | −54.93 | −188.16 | yes |
| 2.0 | 12.738 | 0.59 | −0.712 | 0.21 | 13.701 | 84.99 | 43.42 | −56.20 | −190.03 | yes |
| 3.5 | 12.925 | 1.68 | −1.126 | 0.20 | 13.654 | 84.70 | 42.56 | −57.81 | −192.41 | yes |
| 5.0 | 13.112 | 3.19 | −1.449 | 0.03 | 13.621 | 84.50 | 41.91 | −59.01 | −194.17 | no |
| 7.0 | 13.362 | 5.64 | −1.659 | 0.09i | 13.591 | 84.31 | 41.17 | −60.42 | −196.27 | no |
| 9.5 | 13.674 | 8.73 | −1.597 | 0.26i | 13.573 | 84.20 | 40.58 | −61.55 | −197.94 | no |

Modes that are imaginary or under 0.1 THz are left out of the sums, and take their entropy with them. So the fit uses the longest run of volumes round the static one in which a real lowest mode keeps a third of its frequency, the share that is left out changes by under 0.05%, the cell relaxed, and the results lie on smooth curves.

The static energy is fitted by a third-order Birch–Murnaghan curve, which gives the calculated pressures within 0.02 GPa, and the phonons' free energy by a parabola, which misses it at 300 K by at most 0.053 meV per atom. Their sum F is least at the equilibrium volume. There B = V·∂²F/∂V², α = (∂s/∂V)/B with s the entropy, and Cp = Cv + T·V·B·α².

| T (K) | Volume (Å³/atom) | B (GPa) | α volume (10⁻⁶/K) | The same to first order | Cp (J/(K mol of atoms)) |
| --- | --- | --- | --- | --- | --- |
| 0 | 12.5927 | 39.9 | 0.0 | 0.0 | 0.000 |
| 50 | 12.6002 | 38.9 | 26.4 | 19.7 | 5.833 |
| 75 | 12.6102 | 38.1 | 37.3 | 29.7 | 8.545 |
| 100 | 12.6233 | 37.3 | 44.9 | 36.2 | 10.450 |
| 125 | 12.6384 | 36.6 | 50.4 | 40.5 | 11.844 |
| 150 | 12.6550 | 35.8 | 54.8 | 43.5 | 12.958 |
| 200 | 12.6922 | 34.2 | 61.9 | 47.3 | 14.774 |
| 250 | 12.7335 | 32.5 | 68.1 | 49.6 | 16.295 |
| 300 | 12.7787 | 30.8 | 74.1 | 51.2 | 17.613 |
| 350 | 12.8283 | 29.1 | 80.5 | 52.3 | 18.767 |
| 400 | 12.8821 | 27.3 | 87.5 | 53.1 | 19.786 |

By 450 K the least free energy has left the volumes in the fit, and no value is given.

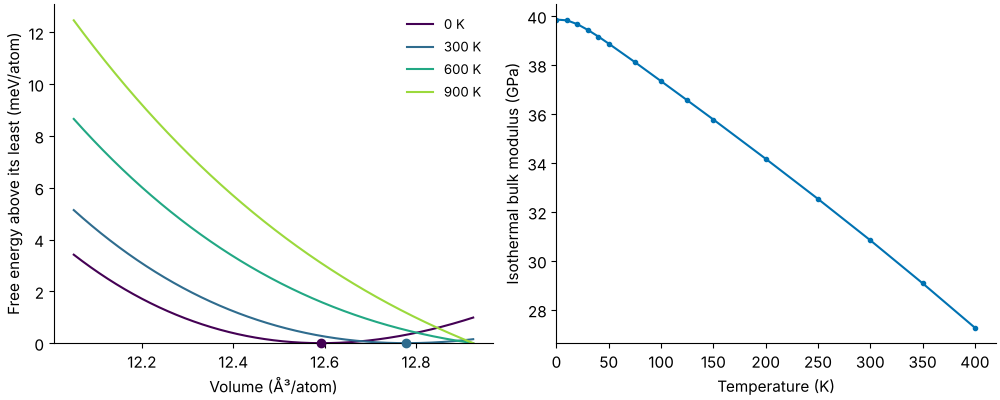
The fitted quasi-harmonic free energy of S7 against volume, each curve measured from its own lowest value, with a dot on each minimum that lies inside the range (left). The bulk modulus is the curvature at the minimum (right).

#### Error bars

The first-order calculation was repeated with a supercell of 1352 atoms, a mesh of 6×4×4 and strains of ±1.0%. Its lowest mode is 0.06i THz. At 300 K the two runs give the following.

| Run | α along a (10⁻⁶/K) | along b | along c | α volume | γ = αBV/Cv | Static B (GPa) | Cp (J/(K mol of atoms)) | Entropy (J/(K mol of atoms)) |
| --- | --- | --- | --- | --- | --- | --- | --- | --- |
| Main | 6.72 | 2.65 | 34.85 | 51.20 | 0.93 | 41.44 | 17.54 | 24.43 |
| Repeated | 14.52 | 0.13 | 34.58 | 58.50 | 1.04 | 40.77 | 17.64 | 24.43 |

The fit over volume was repeated without an outer volume.

| Fit | B (GPa) | α volume (10⁻⁶/K) |
| --- | --- | --- |
| All volumes | 30.84 | 74.12 |
| Without the smallest | 32.97 | 66.62 |

| Value | Source | Arithmetic | Change |
| --- | --- | --- | --- |
| Volume expansion, first order (10⁻⁶/K) | supercell, mesh and strain | 58.50 − 51.20 | 7.30 |
| Volume expansion, first order (10⁻⁶/K) | the two theories | 74.12 − 51.20 | 22.92 |
| Volume expansion, quasi-harmonic over volume (10⁻⁶/K) | the two theories | 51.20 − 74.12 | −22.92 |
| Volume expansion, quasi-harmonic over volume (10⁻⁶/K) | the fit's range | 66.62 − 74.12 | −7.50 |
| Grüneisen parameter, αBV/Cv | supercell, mesh and strain | 1.04 − 0.93 | 0.11 |
| Grüneisen parameter, αBV/Cv | the two theories | 22.92 × 0.0181, which is BV/Cv in 10⁶ K | 0.41 |
| Cp (J/(K mol of atoms)) | supercell, mesh and strain | 17.64 − 17.54 | 0.10 |
| Cp (J/(K mol of atoms)) | the expansion's bar | 2 × 24.05/98.36 × 0.36, which is Cp − Cv; 98.36 is the sum of the principal expansions without their signs | 0.18 |
| Vibrational entropy (J/(K mol of atoms)) | supercell, mesh and strain | 24.43 − 24.43 | 0.00 |
| Static bulk modulus (GPa) | supercell, mesh and strain | 40.77 − 41.44 | −0.67 |
| Bulk modulus, quasi-harmonic over volume (GPa) | the fit's range | 32.97 − 30.84 | 2.13 |

A value's bar is the root of the sum of the squares of its changes, and at least one in the last place that is printed.

### The polymorph's values

| At 300 K | Value | Error bar | The bar covers |
| --- | --- | --- | --- |
| Volume expansion, first order (10⁻⁶/K) | 51.2 | ±24.1 | supercell, mesh and strain; the two theories |
| Volume expansion, quasi-harmonic over volume (10⁻⁶/K) | 74.1 | ±24.1 | the two theories; the fit's range |
| Grüneisen parameter, αBV/Cv | 0.93 | ±0.42 | supercell, mesh and strain; the two theories |
| Cp (J/(K mol of atoms)) | 17.54 | ±0.21 | supercell, mesh and strain; the expansion's bar |
| Vibrational entropy (J/(K mol of atoms)) | 24.43 | ±0.01 | supercell, mesh and strain |
| Static bulk modulus (GPa) | 41.4 | ±0.7 | supercell, mesh and strain |
| Bulk modulus, quasi-harmonic over volume (GPa) | 30.8 | ±2.1 | the fit's range |
| Cp (J/(g K)) | 0.465 | ±0.005 | supercell, mesh and strain; the expansion's bar |
| Debye temperature of the hot limit, from the mean square frequency (K) | 1178 | not calculated | nothing |

The linear expansion of S7 at 300 K, to first order and in 10⁻⁶/K, is:

| Run | Along a | Along b | Along c | Least principal value | Middle | Greatest |
| --- | --- | --- | --- | --- | --- | --- |
| Main | 6.7 | 2.7 | 34.8 | −23.6 | 5.8 | 68.9 |
| Repeated with other settings | 14.5 | 0.1 | 34.6 | −25.6 | 4.7 | 79.4 |

As a test, six supercells were drawn from the harmonic phonons' own distribution of displacements, with zero-point motion. This is the rms force that the harmonic constants miss in them, as a share of the whole, at the first of 100, 300 and 600 K where it passes 40%. The test's supercell is smaller than the phonons', and has harmonic constants of its own. A large share need not shift an element's mean frequency much.

| T (K) | All atoms of S7 | N | O | Ag | In |
| --- | --- | --- | --- | --- | --- |
| 300 | 49% | 30% | 59% | 66% | 28% |

No bar covers anharmonicity beyond the quasi-harmonic level or the functional's error. In S7 49% of the rms force at 300 K isn't harmonic, so its values at that temperature and above are rough. No separate long-range electric term is added to the phonons, so the splitting of longitudinal from transverse optical modes is missing at Γ and rough near it. Values above room temperature assume that the phase survives.

The route over volume fits a parabola to the phonons' free energy and entropy. On the same volumes, other polynomials give:

| T (K) | Fit | Volume expansion (10⁻⁶/K) | Bulk modulus (GPa) |
| --- | --- | --- | --- |
| 300 | Parabola, as above | 74.1 | 30.8 |
| 300 | Cubic | 57.7 | 38.1 |
| 300 | Quartic | 58.5 | 37.4 |
| 400 | Parabola, as above | 87.5 | 27.3 |
| 400 | Cubic | 53.5 | 40.0 |
| 400 | Quartic | 56.7 | 38.0 |





## Powder patterns and thermal motion of polymorph S7

DFT here is VASP in r²SCAN+rVV10.

The phonons here are calculated in the learned interatomic potential that was used for the structure search.

A powder pattern is how a laboratory would recognise the phase. The lines' places follow from the cell by Bragg's law, λ = 2d sin θ, and their strengths from the structure factor F = Σ f·exp(−2π² g·U·g)·exp(2πi g·r), summed over the atoms. Here g is the reciprocal vector of length 1/d, r an atom's place, U its tensor of mean square displacements, and f its scattering strength. For X-rays f starts at the atomic number and falls with sin θ/λ, and for neutrons it's a fixed length, which doesn't grow with the atomic number. Both come from standard tables for neutral, natural atoms. The wavelength is set to λ = 1.5406 Å (copper Kα₁) throughout.

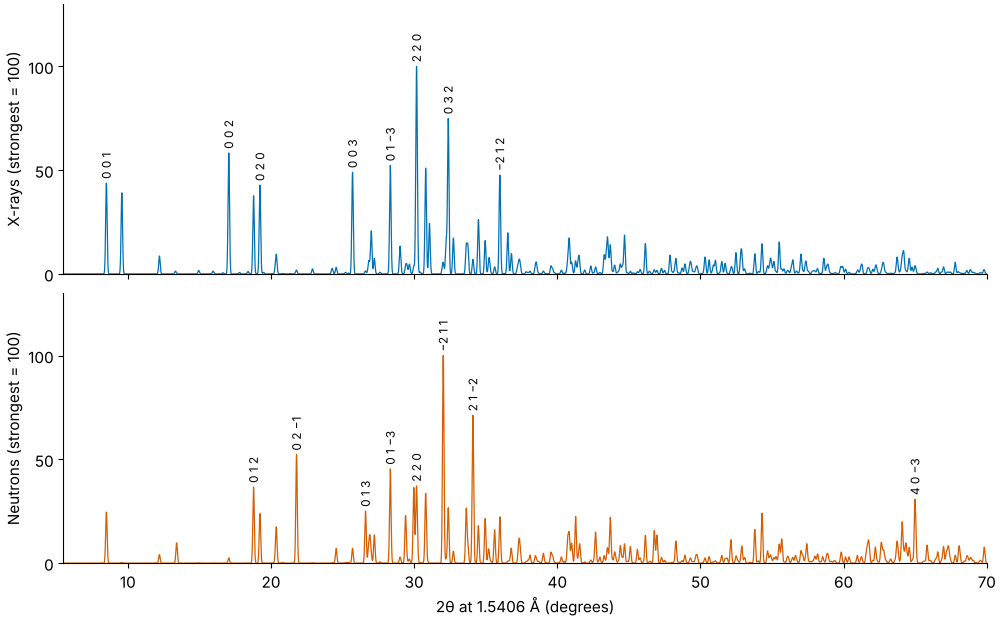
The calculated powder pattern of S7, for X-rays (top) and neutrons (bottom). Lines are given a full width of 0.12°, and some strong peaks are labelled, in the conventional cell of S7, by the reflection that adds the most at their top.

### Polymorph S7

DFT's static cell, in P1, has a = 6.793, b = 9.426 and c = 10.408 Å, with α = 83.7°, β = 81.0° and γ = 78.9°. The thermal strain comes from the learned potential's phonons in twelve strained cells. To first order it is the elastic compliance times Σ E·γ/V, where E is a mode's energy with its zero-point part, γ its Grüneisen tensor and V the volume. At 300 K that gives 0.32%, 0.21% and 1.21% along a, b and c. The cell then has a = 6.815, b = 9.446 and c = 10.535 Å, with α = 83.3°, β = 82.2° and γ = 78.8°, which is 2.0% larger in volume. The fractional coordinates are left as DFT's.

#### Thermal motion

An atom of mass m has U = Σ E·e·e*/(m·ω²), averaged over the mesh's wave vectors and summed over the branches, where E is a mode's energy with its zero-point part and e the atom's part of its eigenvector. These come from the learned potential's harmonic phonons, on a mesh of 8×6×6. A finite mesh misses a little of the longest waves' motion. At 300 K the distinct sites have the following, in Å², with B = 8π²U for the mean.

| Element and Wyckoff letter | x | y | z | Least U | Middle | Greatest | Mean U | B |
| --- | --- | --- | --- | --- | --- | --- | --- | --- |
| N a | 0.1526 | 0.1609 | 0.2283 | 0.0150 | 0.0204 | 0.0293 | 0.0216 | 1.70 |
| N a | 0.1985 | 0.6114 | 0.0074 | 0.0191 | 0.0215 | 0.0261 | 0.0222 | 1.76 |
| N a | 0.3761 | 0.0871 | 0.8492 | 0.0111 | 0.0138 | 0.0164 | 0.0138 | 1.09 |
| N a | 0.9808 | 0.7282 | 0.3839 | 0.0116 | 0.0118 | 0.0164 | 0.0133 | 1.05 |
| N a | 0.6494 | 0.1753 | 0.2486 | 0.0125 | 0.0161 | 0.0228 | 0.0171 | 1.35 |
| N a | 0.6929 | 0.6124 | 0.0164 | 0.0173 | 0.0200 | 0.0245 | 0.0206 | 1.63 |
| N a | 0.8831 | 0.0777 | 0.8551 | 0.0117 | 0.0132 | 0.0191 | 0.0147 | 1.16 |
| N a | 0.4762 | 0.7238 | 0.3767 | 0.0122 | 0.0124 | 0.0151 | 0.0133 | 1.05 |
| O a | 0.1266 | 0.6223 | 0.9033 | 0.0192 | 0.0424 | 0.0803 | 0.0473 | 3.74 |
| O a | 0.7045 | 0.7676 | 0.6437 | 0.0058 | 0.0075 | 0.0203 | 0.0112 | 0.89 |
| O a | 0.9204 | 0.7076 | 0.2814 | 0.0126 | 0.0210 | 0.0590 | 0.0309 | 2.44 |
| O a | 0.1421 | 0.0451 | 0.5845 | 0.0057 | 0.0076 | 0.0213 | 0.0115 | 0.91 |
| O a | 0.2102 | 0.0339 | 0.1947 | 0.0197 | 0.0239 | 0.0958 | 0.0465 | 3.67 |
| O a | 0.9997 | 0.8521 | 0.4040 | 0.0110 | 0.0153 | 0.0311 | 0.0191 | 1.51 |
| O a | 0.2449 | 0.4833 | 0.0649 | 0.0210 | 0.0337 | 0.0644 | 0.0397 | 3.13 |
| O a | 0.7409 | 0.7053 | 0.0774 | 0.0200 | 0.0282 | 0.0643 | 0.0375 | 2.96 |
| O a | 0.8784 | 0.9490 | 0.8378 | 0.0123 | 0.0165 | 0.0335 | 0.0208 | 1.64 |
| O a | 0.4455 | 0.1154 | 0.9457 | 0.0116 | 0.0219 | 0.0614 | 0.0317 | 2.50 |
| O a | 0.0050 | 0.4415 | 0.7219 | 0.0082 | 0.0086 | 0.0151 | 0.0106 | 0.84 |
| O a | 0.0287 | 0.2485 | 0.1654 | 0.0236 | 0.0259 | 0.0333 | 0.0276 | 2.18 |
| O a | 0.0247 | 0.6204 | 0.4643 | 0.0111 | 0.0161 | 0.0222 | 0.0165 | 1.30 |
| O a | 0.8368 | 0.3732 | 0.5080 | 0.0073 | 0.0092 | 0.0149 | 0.0105 | 0.83 |
| O a | 0.3034 | 0.1916 | 0.7740 | 0.0133 | 0.0152 | 0.0362 | 0.0216 | 1.70 |
| O a | 0.2148 | 0.2007 | 0.3222 | 0.0229 | 0.0309 | 0.0564 | 0.0368 | 2.90 |
| O a | 0.6215 | 0.6431 | 0.9133 | 0.0188 | 0.0398 | 0.0693 | 0.0427 | 3.37 |
| O a | 0.2069 | 0.7652 | 0.6441 | 0.0058 | 0.0078 | 0.0217 | 0.0118 | 0.93 |
| O a | 0.4097 | 0.7041 | 0.2773 | 0.0131 | 0.0213 | 0.0531 | 0.0292 | 2.30 |
| O a | 0.6404 | 0.0501 | 0.5861 | 0.0063 | 0.0078 | 0.0201 | 0.0114 | 0.90 |
| O a | 0.7476 | 0.0577 | 0.2862 | 0.0164 | 0.0308 | 0.1041 | 0.0504 | 3.98 |
| O a | 0.4919 | 0.8496 | 0.3976 | 0.0119 | 0.0164 | 0.0345 | 0.0209 | 1.65 |
| O a | 0.7232 | 0.4806 | 0.0661 | 0.0187 | 0.0343 | 0.0435 | 0.0321 | 2.54 |
| O a | 0.2264 | 0.7172 | 0.0576 | 0.0221 | 0.0362 | 0.0876 | 0.0486 | 3.84 |
| O a | 0.3782 | 0.9583 | 0.8302 | 0.0125 | 0.0158 | 0.0339 | 0.0207 | 1.64 |
| O a | 0.9404 | 0.1057 | 0.9564 | 0.0129 | 0.0219 | 0.0579 | 0.0309 | 2.44 |
| O a | 0.5199 | 0.4355 | 0.7107 | 0.0079 | 0.0088 | 0.0144 | 0.0104 | 0.82 |
| O a | 0.5752 | 0.1925 | 0.1450 | 0.0126 | 0.0347 | 0.0598 | 0.0357 | 2.82 |
| O a | 0.5309 | 0.6161 | 0.4556 | 0.0124 | 0.0160 | 0.0308 | 0.0197 | 1.56 |
| O a | 0.3125 | 0.3784 | 0.5152 | 0.0082 | 0.0088 | 0.0148 | 0.0106 | 0.84 |
| O a | 0.8279 | 0.1804 | 0.7732 | 0.0137 | 0.0205 | 0.0219 | 0.0187 | 1.48 |
| O a | 0.6222 | 0.2824 | 0.3192 | 0.0120 | 0.0213 | 0.0279 | 0.0204 | 1.61 |
| Ag a | 0.8846 | 0.4567 | 0.2812 | 0.0168 | 0.0211 | 0.0343 | 0.0241 | 1.90 |
| Ag a | 0.0374 | 0.3539 | 0.9376 | 0.0162 | 0.0212 | 0.0456 | 0.0277 | 2.19 |
| Ag a | 0.5416 | 0.9248 | 0.1096 | 0.0199 | 0.0345 | 0.0518 | 0.0354 | 2.80 |
| Ag a | 0.3174 | 0.4558 | 0.2834 | 0.0185 | 0.0259 | 0.0438 | 0.0294 | 2.32 |
| Ag a | 0.5582 | 0.3586 | 0.9263 | 0.0156 | 0.0210 | 0.0425 | 0.0264 | 2.08 |
| Ag a | 0.9659 | 0.9133 | 0.1204 | 0.0206 | 0.0400 | 0.0556 | 0.0387 | 3.06 |
| In a | 0.0864 | 0.2618 | 0.5921 | 0.0050 | 0.0068 | 0.0283 | 0.0134 | 1.06 |
| In a | 0.7509 | 0.5503 | 0.6384 | 0.0052 | 0.0067 | 0.0197 | 0.0105 | 0.83 |
| In a | 0.9221 | 0.9070 | 0.6189 | 0.0052 | 0.0067 | 0.0147 | 0.0089 | 0.70 |
| In a | 0.5919 | 0.2688 | 0.5551 | 0.0056 | 0.0069 | 0.0219 | 0.0115 | 0.91 |
| In a | 0.2486 | 0.5473 | 0.6542 | 0.0052 | 0.0068 | 0.0229 | 0.0116 | 0.92 |
| In a | 0.4241 | 0.9064 | 0.6126 | 0.0054 | 0.0063 | 0.0153 | 0.0090 | 0.71 |

| T (K) | Mean U of N | Mean U of O | Mean U of Ag | Mean U of In |
| --- | --- | --- | --- | --- |
| 0 | 0.0034 | 0.0052 | 0.0029 | 0.0015 |
| 100 | 0.0068 | 0.0102 | 0.0104 | 0.0039 |
| 200 | 0.0118 | 0.0179 | 0.0203 | 0.0073 |
| 300 | 0.0171 | 0.0261 | 0.0303 | 0.0108 |
| 400 | 0.0224 | 0.0343 | 0.0403 | 0.0144 |
| 600 | 0.0331 | 0.0510 | 0.0604 | 0.0215 |
| 900 | 0.0493 | 0.0762 | 0.0905 | 0.0322 |

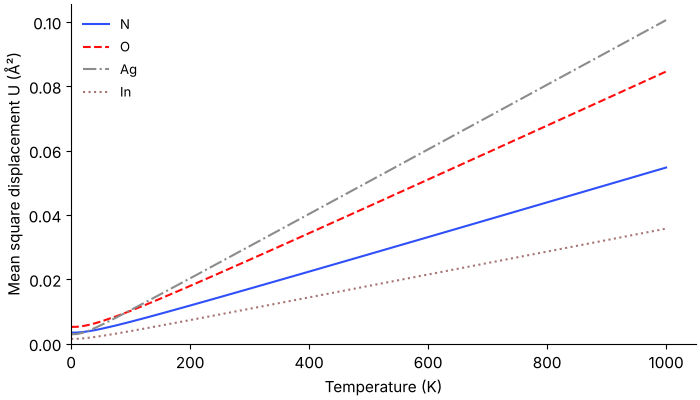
The harmonic mean square displacement along one direction in S7, averaged over directions and over each element's atoms. What remains at 0 K is zero-point motion.

#### The strongest X-ray line, worked through

For 0 3 2, d = 2.7625 Å, so 2θ = 32.38° and sin θ/λ = 0.1810 per Å. Each element's sum is over its atoms in the calculated cell of 52, and holds their phases and thermal factors.

| Element | f (electrons) | Sum, real part | Imaginary part |
| --- | --- | --- | --- |
| N | 4.87 | 6.671 | −2.978 |
| O | 5.95 | −5.902 | 0.264 |
| Ag | 39.30 | 5.310 | −1.703 |
| In | 40.76 | 5.483 | −1.990 |

Adding f times each sum gives |F| = 458.7 electrons. The line's strength is |F|² times the number of equivalent reflections, 2, times the Lorentz and polarisation factor (1 + cos²2θ)/(sin²θ·cos θ) = 22.9. Neutrons have the same form without the factor 1 + cos²2θ.

#### Lines

From 2θ = 3.1° to 70°, 267 distinct reflections reach 1% of the strongest for X-rays or for neutrons. These are the 150 strongest. Reflections that overlap are listed apart.

| h k l | d (Å) | 2θ (°) | Equivalents | X-ray F (electrons) | X-ray strength (strongest = 100) | Neutron F (fm) | Neutron strength (strongest = 100) |
| --- | --- | --- | --- | --- | --- | --- | --- |
| 0 0 1 | 10.3926 | 8.50 | 2 | 88.5 | 58.6 | 24.2 | 24.7 |
| 0 1 0 | 9.2254 | 9.58 | 2 | 94.3 | 52.3 | 3.1 | 0.3 |
| 0 1 1 | 7.2451 | 12.21 | 2 | 56.7 | 11.6 | 14.1 | 4.1 |
| 0 1 −1 | 6.5986 | 13.41 | 2 | 7.2 | 0.2 | 24.0 | 9.8 |
| 0 0 2 | 5.1963 | 17.05 | 2 | 206.9 | 78.1 | 15.4 | 2.5 |
| 0 1 2 | 4.7209 | 18.78 | 2 | 183.6 | 50.4 | 64.8 | 36.7 |
| 0 2 0 | 4.6127 | 19.23 | 2 | 200.5 | 57.3 | 53.5 | 23.9 |
| 0 1 −2 | 4.3560 | 20.37 | 2 | 94.4 | 11.3 | 47.2 | 16.7 |
| 0 2 −1 | 4.0766 | 21.78 | 2 | 45.2 | 2.3 | 89.3 | 52.3 |
| 1 0 −2 | 3.8812 | 22.89 | 2 | 58.1 | 3.3 | 6.4 | 0.2 |
| 0 2 2 | 3.6226 | 24.55 | 2 | 63.5 | 3.5 | 35.7 | 6.6 |
| 0 0 3 | 3.4642 | 25.70 | 2 | 290.3 | 65.6 | 38.7 | 7.2 |
| 0 1 3 | 3.3482 | 26.60 | 2 | 52.6 | 2.0 | 75.1 | 25.2 |
| 2 1 0 | 3.3219 | 26.82 | 2 | 31.5 | 0.7 | 37.6 | 6.2 |
| 2 0 0 | 3.3201 | 26.83 | 2 | 100.5 | 7.2 | 14.8 | 1.0 |
| 2 1 1 | 3.3104 | 26.91 | 2 | 50.5 | 1.8 | 51.2 | 11.5 |
| 0 2 −2 | 3.2993 | 27.00 | 2 | 197.4 | 27.3 | 27.0 | 3.2 |
| 2 0 1 | 3.2737 | 27.22 | 2 | 120.3 | 10.0 | 56.4 | 13.6 |
| 0 1 −3 | 3.1473 | 28.33 | 2 | 332.7 | 70.0 | 107.2 | 45.5 |
| 0 3 0 | 3.0751 | 29.01 | 2 | 172.5 | 17.9 | 28.1 | 3.0 |
| 2 1 −1 | 3.0358 | 29.40 | 2 | 90.2 | 4.8 | 78.0 | 22.5 |
| 0 3 1 | 3.0271 | 29.48 | 2 | 86.9 | 4.4 | 23.2 | 2.0 |
| 2 1 2 | 3.0096 | 29.66 | 2 | 91.0 | 4.8 | 22.1 | 1.8 |
| 2 2 1 | 2.9788 | 29.97 | 2 | 94.6 | 5.0 | 101.2 | 36.4 |
| 2 2 0 | 2.9615 | 30.15 | 2 | 407.0 | 91.8 | 89.8 | 28.4 |
| 2 −1 0 | 2.9576 | 30.19 | 2 | 279.9 | 43.3 | 30.7 | 3.3 |
| 2 0 2 | 2.9564 | 30.21 | 2 | 136.1 | 10.2 | 51.8 | 9.4 |
| 2 −1 1 | 2.9005 | 30.80 | 2 | 358.1 | 67.9 | 99.1 | 33.2 |
| 0 3 −1 | 2.8762 | 31.07 | 2 | 250.1 | 32.5 | 1.9 | 0.0 |
| −2 1 1 | 2.7919 | 32.03 | 2 | 114.1 | 6.3 | 178.4 | 100.0 |
| 2 2 2 | 2.7747 | 32.24 | 2 | 211.3 | 21.4 | 24.7 | 1.9 |
| 0 3 2 | 2.7625 | 32.38 | 2 | 458.7 | 100.0 | 93.2 | 26.8 |
| 2 2 −1 | 2.7332 | 32.74 | 2 | 223.4 | 23.2 | 43.6 | 5.7 |
| 2 0 −2 | 2.6622 | 33.64 | 2 | 200.1 | 17.5 | 95.2 | 26.0 |
| 2 −1 2 | 2.6544 | 33.74 | 2 | 144.3 | 9.1 | 17.6 | 0.9 |
| 0 2 −3 | 2.6530 | 33.76 | 2 | 143.4 | 8.9 | 50.1 | 7.2 |
| 2 1 −2 | 2.6269 | 34.10 | 2 | 149.1 | 9.4 | 159.7 | 71.3 |
| 2 1 3 | 2.5988 | 34.48 | 2 | 219.4 | 20.0 | 75.2 | 15.5 |
| 0 0 4 | 2.5982 | 34.49 | 2 | 191.8 | 15.2 | 30.7 | 2.6 |
| 0 1 4 | 2.5645 | 34.96 | 2 | 231.2 | 21.5 | 89.8 | 21.5 |
| 2 0 3 | 2.5479 | 35.19 | 2 | 98.3 | 3.8 | 47.8 | 6.0 |
| 0 3 −2 | 2.5438 | 35.25 | 2 | 144.4 | 8.2 | 24.2 | 1.5 |
| 2 3 1 | 2.5187 | 35.62 | 2 | 102.8 | 4.1 | 76.4 | 15.1 |
| −2 1 2 | 2.4940 | 35.98 | 2 | 374.8 | 53.1 | 74.4 | 14.0 |
| 2 3 0 | 2.4928 | 36.00 | 2 | 170.1 | 10.9 | 57.6 | 8.4 |
| 2 2 3 | 2.4574 | 36.54 | 2 | 268.3 | 26.3 | 18.1 | 0.8 |
| 0 1 −4 | 2.4418 | 36.78 | 2 | 112.4 | 4.5 | 54.4 | 7.2 |
| 2 −2 1 | 2.4403 | 36.80 | 2 | 157.1 | 8.9 | 2.6 | 0.0 |
| 2 2 −2 | 2.4096 | 37.29 | 2 | 120.8 | 5.1 | 51.1 | 6.2 |
| 2 3 2 | 2.4051 | 37.36 | 2 | 132.6 | 6.1 | 59.7 | 8.4 |
| 0 2 4 | 2.3605 | 38.09 | 2 | 73.1 | 1.8 | 41.1 | 3.9 |
| 2 −1 3 | 2.3344 | 38.54 | 2 | 138.6 | 6.2 | 24.0 | 1.3 |
| 0 4 0 | 2.3063 | 39.02 | 2 | 74.4 | 1.8 | 44.6 | 4.3 |
| 2 −2 2 | 2.2766 | 39.55 | 2 | 128.4 | 5.1 | 48.6 | 5.0 |
| 2 0 −3 | 2.2701 | 39.67 | 2 | 92.6 | 2.6 | 38.8 | 3.2 |
| −2 2 2 | 2.2143 | 40.72 | 2 | 40.8 | 0.5 | 53.4 | 5.8 |
| 2 1 4 | 2.2127 | 40.75 | 2 | 127.6 | 4.7 | 43.8 | 3.9 |
| 0 4 −1 | 2.2082 | 40.83 | 2 | 274.2 | 21.5 | 80.7 | 13.1 |
| 2 3 3 | 2.1999 | 40.99 | 2 | 133.9 | 5.1 | 40.3 | 3.2 |
| 0 3 −3 | 2.1995 | 41.00 | 2 | 89.2 | 2.3 | 56.1 | 6.3 |
| 0 4 2 | 2.1855 | 41.28 | 2 | 174.1 | 8.4 | 106.7 | 22.5 |
| 0 2 −4 | 2.1780 | 41.42 | 2 | 110.4 | 3.4 | 13.9 | 0.4 |
| −2 1 3 | 2.1730 | 41.52 | 2 | 183.2 | 9.2 | 32.5 | 2.1 |
| 2 0 4 | 2.1709 | 41.57 | 2 | 57.9 | 0.9 | 62.4 | 7.6 |
| 2 2 4 | 2.1329 | 42.34 | 2 | 137.7 | 5.0 | 26.7 | 1.3 |
| 2 3 −2 | 2.1174 | 42.67 | 2 | 114.5 | 3.4 | 88.6 | 14.6 |
| 2 2 −3 | 2.0892 | 43.27 | 2 | 219.2 | 12.1 | 44.4 | 3.6 |
| 0 3 4 | 2.0834 | 43.40 | 2 | 185.0 | 8.5 | 18.9 | 0.6 |
| 2 4 0 | 2.0792 | 43.49 | 2 | 270.0 | 18.1 | 52.3 | 4.9 |
| 2 −3 0 | 2.0761 | 43.56 | 2 | 180.5 | 8.1 | 30.5 | 1.7 |
| 0 1 5 | 2.0698 | 43.70 | 2 | 267.6 | 17.6 | 105.0 | 19.7 |
| 2 −2 3 | 2.0564 | 44.00 | 2 | 148.0 | 5.3 | 51.0 | 4.6 |
| 2 −3 1 | 2.0392 | 44.39 | 2 | 130.1 | 4.0 | 31.1 | 1.7 |
| 0 4 −2 | 2.0383 | 44.41 | 2 | 101.8 | 2.5 | 62.8 | 6.9 |
| −2 3 1 | 2.0325 | 44.54 | 2 | 147.7 | 5.1 | 37.6 | 2.4 |
| 2 −1 4 | 2.0261 | 44.69 | 2 | 327.4 | 25.0 | 73.5 | 9.3 |
| 0 4 3 | 2.0087 | 45.10 | 2 | 82.7 | 1.6 | 66.6 | 7.5 |
| −2 2 3 | 1.9881 | 45.59 | 2 | 54.6 | 0.7 | 59.3 | 5.8 |
| 0 2 5 | 1.9654 | 46.15 | 2 | 241.1 | 12.6 | 79.0 | 10.2 |
| 2 3 4 | 1.9654 | 46.15 | 2 | 172.4 | 6.4 | 41.9 | 2.9 |
| 2 0 −4 | 1.9406 | 46.77 | 2 | 110.6 | 2.6 | 99.1 | 15.6 |
| 2 −3 2 | 1.9336 | 46.95 | 2 | 105.3 | 2.3 | 92.6 | 13.5 |
| 0 3 −4 | 1.8987 | 47.87 | 2 | 245.5 | 12.0 | 7.0 | 0.1 |
| 2 3 −3 | 1.8835 | 48.28 | 2 | 212.5 | 8.8 | 83.0 | 10.4 |
| 2 0 5 | 1.8607 | 48.91 | 2 | 183.5 | 6.4 | 50.8 | 3.8 |
| 2 2 5 | 1.8488 | 49.25 | 2 | 132.9 | 3.3 | 20.3 | 0.6 |
| 0 5 0 | 1.8451 | 49.35 | 2 | 147.4 | 4.0 | 12.9 | 0.2 |
| 2 2 −4 | 1.8122 | 50.31 | 2 | 165.6 | 4.9 | 27.6 | 1.1 |
| 0 4 4 | 1.8113 | 50.34 | 2 | 177.4 | 5.6 | 24.4 | 0.8 |
| 0 3 5 | 1.8023 | 50.60 | 2 | 226.2 | 9.0 | 45.4 | 2.9 |
| 0 5 2 | 1.7926 | 50.90 | 2 | 172.2 | 5.1 | 15.0 | 0.3 |
| 0 5 −1 | 1.7880 | 51.04 | 2 | 163.0 | 4.6 | 10.2 | 0.1 |
| 2 −3 3 | 1.7875 | 51.05 | 2 | 152.9 | 4.0 | 25.2 | 0.9 |
| 2 5 1 | 1.7733 | 51.49 | 2 | 203.4 | 7.0 | 43.6 | 2.6 |
| −2 2 4 | 1.7662 | 51.72 | 2 | 191.9 | 6.2 | 37.3 | 1.9 |
| 2 5 0 | 1.7535 | 52.12 | 2 | 125.3 | 2.6 | 90.1 | 10.8 |
| 2 −4 0 | 1.7511 | 52.19 | 2 | 143.8 | 3.4 | 23.6 | 0.7 |
| 2 5 2 | 1.7425 | 52.47 | 2 | 274.3 | 12.2 | 35.0 | 1.6 |
| 0 0 6 | 1.7321 | 52.81 | 2 | 241.7 | 9.3 | 24.6 | 0.8 |
| −2 4 1 | 1.7298 | 52.89 | 2 | 264.0 | 11.1 | 78.3 | 7.9 |
| 4 1 1 | 1.7028 | 53.79 | 2 | 291.7 | 13.0 | 113.5 | 16.2 |
| 4 1 0 | 1.6881 | 54.30 | 2 | 277.4 | 11.5 | 133.1 | 22.0 |
| 2 5 −1 | 1.6880 | 54.30 | 2 | 210.0 | 6.6 | 38.8 | 1.9 |
| 2 0 −5 | 1.6771 | 54.68 | 2 | 184.4 | 5.0 | 68.8 | 5.8 |
| 4 1 2 | 1.6728 | 54.84 | 2 | 150.1 | 3.3 | 38.6 | 1.8 |
| 2 4 −3 | 1.6710 | 54.90 | 2 | 230.1 | 7.7 | 47.3 | 2.7 |
| −2 4 2 | 1.6648 | 55.12 | 2 | 233.9 | 7.9 | 45.6 | 2.5 |
| 2 1 −5 | 1.6547 | 55.49 | 2 | 208.6 | 6.2 | 43.0 | 2.2 |
| 2 −4 2 | 1.6541 | 55.51 | 2 | 302.4 | 13.0 | 69.6 | 5.8 |
| 0 4 −4 | 1.6496 | 55.67 | 2 | 146.6 | 3.0 | 97.9 | 11.4 |
| 2 −3 4 | 1.6287 | 56.45 | 2 | 241.5 | 8.0 | 41.9 | 2.0 |
| 2 −2 5 | 1.6241 | 56.63 | 2 | 38.1 | 0.2 | 52.6 | 3.2 |
| 2 2 6 | 1.6141 | 57.01 | 2 | 198.6 | 5.3 | 34.2 | 1.3 |
| 2 0 6 | 1.6137 | 57.02 | 2 | 232.6 | 7.3 | 60.8 | 4.2 |
| 4 1 3 | 1.6046 | 57.38 | 2 | 211.0 | 5.9 | 24.3 | 0.7 |
| 4 2 −1 | 1.6033 | 57.43 | 2 | 63.8 | 0.5 | 86.0 | 8.4 |
| 2 2 −5 | 1.5843 | 58.18 | 2 | 97.9 | 1.2 | 53.6 | 3.2 |
| 0 2 −6 | 1.5737 | 58.61 | 2 | 249.9 | 7.9 | 11.2 | 0.1 |
| 2 5 4 | 1.5665 | 58.91 | 2 | 208.0 | 5.4 | 54.4 | 3.2 |
| 0 6 1 | 1.5421 | 59.94 | 2 | 194.8 | 4.5 | 15.9 | 0.3 |
| 2 6 1 | 1.5189 | 60.95 | 2 | 82.6 | 0.8 | 56.8 | 3.3 |
| 0 6 2 | 1.5135 | 61.19 | 2 | 167.5 | 3.2 | 36.1 | 1.3 |
| 4 2 4 | 1.5048 | 61.58 | 2 | 21.5 | 0.1 | 67.1 | 4.6 |
| 2 6 2 | 1.5027 | 61.67 | 2 | 151.8 | 2.6 | 77.7 | 6.2 |
| 0 6 −1 | 1.5007 | 61.76 | 2 | 41.5 | 0.2 | 84.6 | 7.3 |
| −2 5 1 | 1.4910 | 62.22 | 2 | 181.0 | 3.6 | 86.9 | 7.6 |
| 4 4 2 | 1.4894 | 62.29 | 2 | 185.1 | 3.8 | 19.0 | 0.4 |
| 2 3 −5 | 1.4823 | 62.62 | 2 | 86.4 | 0.8 | 92.2 | 8.5 |
| 4 −2 1 | 1.4791 | 62.77 | 2 | 204.5 | 4.5 | 27.0 | 0.7 |
| 4 −2 0 | 1.4788 | 62.78 | 2 | 92.5 | 0.9 | 58.6 | 3.4 |
| −2 4 4 | 1.4593 | 63.72 | 2 | 286.9 | 8.6 | 89.9 | 7.8 |
| 0 3 −6 | 1.4520 | 64.08 | 2 | 50.1 | 0.3 | 59.4 | 3.4 |
| 2 5 5 | 1.4519 | 64.09 | 2 | 275.6 | 7.9 | 120.0 | 13.9 |
| 4 4 3 | 1.4496 | 64.20 | 2 | 219.2 | 4.9 | 46.3 | 2.1 |
| −4 2 1 | 1.4495 | 64.20 | 2 | 195.7 | 3.9 | 17.0 | 0.3 |
| 2 4 6 | 1.4470 | 64.33 | 2 | 110.1 | 1.2 | 82.6 | 6.5 |
| 0 5 −4 | 1.4418 | 64.59 | 2 | 297.6 | 9.0 | 87.8 | 7.3 |
| 0 6 −2 | 1.4381 | 64.77 | 2 | 207.3 | 4.3 | 5.7 | 0.0 |
| 4 0 −3 | 1.4341 | 64.98 | 2 | 138.5 | 1.9 | 155.2 | 22.7 |
| 4 4 −1 | 1.4337 | 65.00 | 2 | 133.1 | 1.8 | 71.7 | 4.9 |
| 2 −5 2 | 1.4330 | 65.03 | 2 | 115.2 | 1.3 | 75.2 | 5.3 |
| 4 2 −3 | 1.4177 | 65.83 | 2 | 92.9 | 0.8 | 84.8 | 6.7 |
| 4 2 5 | 1.4035 | 66.58 | 2 | 194.6 | 3.6 | 74.9 | 5.1 |
| −4 2 2 | 1.3960 | 66.98 | 2 | 213.4 | 4.3 | 89.9 | 7.3 |
| −4 1 3 | 1.3924 | 67.18 | 2 | 59.5 | 0.3 | 72.5 | 4.7 |
| −2 5 3 | 1.3899 | 67.32 | 2 | 83.5 | 0.6 | 72.1 | 4.7 |
| 0 6 4 | 1.3813 | 67.79 | 2 | 286.1 | 7.5 | 55.2 | 2.7 |
| 4 0 5 | 1.3767 | 68.05 | 2 | 63.5 | 0.4 | 70.4 | 4.4 |
| 0 2 −7 | 1.3761 | 68.08 | 2 | 10.3 | 0.0 | 63.4 | 3.6 |
| 4 5 3 | 1.3459 | 69.83 | 2 | 87.8 | 0.7 | 82.2 | 5.8 |

### Limits

As a test, six supercells were drawn from the harmonic phonons' own distribution of displacements, with zero-point motion. This is the rms force that the harmonic constants miss in them, as a share of the whole, at the first of 100, 300 and 600 K where it passes 40%. The test's supercell is smaller than the phonons', and has harmonic constants of its own. A large share need not shift an element's mean frequency much.

| T (K) | All atoms of S7 | N | O | Ag | In |
| --- | --- | --- | --- | --- | --- |
| 300 | 49% | 30% | 59% | 66% | 28% |

Texture, absorption, anomalous scattering and diffuse scattering are left out. Neutrons are strongly absorbed by natural In, and that absorption is left out. In S7 49% of the rms force at 300 K isn't harmonic, so its values at that temperature and above are rough. No separate long-range electric term is added to the phonons, so the splitting of longitudinal from transverse optical modes is missing at Γ and rough near it.

The expansion behind the warm cell proved to hang on the size of the strains used to find it, so that cell and its lines' angles are rough.

## Optical properties of In3Ag3N4O16 in polymorph S7

It is one ordered structure, in space group P1.

#### Set-up

The cell has 52 atoms, and these vectors in Å, which fix the axes x, y and z and all fractional coordinates: a₁ = (6.7929, 0.0127, 0.0149); a₂ = (1.8015, 9.2526, 0.0284); a₃ = (1.6099, 0.8212, 10.2503). The ground state is that of r²SCAN+rVV10 in VASP, at 600 eV on a 3×2×2 mesh, with 424 valence electrons.

```
       N       E                     dE             d eps       ncg     rms          rms(c)
DAV:   1    -0.539667799025E+03   -0.53967E+03   -0.10244E+01  7368   0.249E+01    0.435E+00
DAV:   2    -0.539634900060E+03    0.32899E-01   -0.10591E+00  8256   0.982E+00    0.351E+00
DAV:   3    -0.539653118184E+03   -0.18218E-01   -0.27607E-01  8192   0.415E+00    0.245E+00
DAV:   4    -0.539658969456E+03   -0.58513E-02   -0.59157E-02  8080   0.228E+00    0.348E-01
DAV:   5    -0.539657830989E+03    0.11385E-02   -0.14813E-02  7880   0.114E+00    0.193E-01
DAV:   6    -0.539658284367E+03   -0.45338E-03   -0.45882E-03  8320   0.460E-01    0.143E-01
DAV:   7    -0.539658383857E+03   -0.99490E-04   -0.11329E-03  7744   0.264E-01    0.598E-02
DAV:   8    -0.539658398067E+03   -0.14210E-04   -0.31116E-04  5496   0.130E-01    0.182E-02
DAV:   9    -0.539658413415E+03   -0.15348E-04   -0.10271E-04  4312   0.910E-02
   1 F= -.53965841E+03 E0= -.53965841E+03  d E =-.178022E-14
```

Its density was then held while many empty bands were found on other meshes. ε₂ is the sum of the squared dipoles of all the vertical transitions at each energy, broadened by Gaussians of 0.1 eV, since tetrahedra need too much memory in so large a cell. This treats electrons and holes as independent, so it has no excitons, no local fields and no transitions that need a phonon. These are the optical run's main settings.

```
ENCUT = 600
NBANDS = 399
ISMEAR = 0
SIGMA = 0.1
METAGGA = R2SCAN
LUSE_VDW = True
BPARAM = 11.95
CPARAM = 0.0093
ICHARG = 11
LOPTICS = True
OMEGAMAX = 120
NEDOS = 12001
CSHIFT = 1e-06
```

#### Convergence

Both meshes are moved off Γ by half a step, along each axis that has more than one point. A point that lies right on a light band's edge gives that edge too much weight, and here the edge is at Γ.

On the 3×2×1 mesh VASP's real part begins with the static tensor:

```
  frequency dependent      REAL DIELECTRIC FUNCTION (independent particle, no local field effects) density-density
     E(ev)        X           Y           Z
    0.000000    3.299178    4.223916    3.682726
```

On the 4×3×2 mesh VASP's real part begins with the static tensor:

```
  frequency dependent      REAL DIELECTRIC FUNCTION (independent particle, no local field effects) density-density
     E(ev)        X           Y           Z
    0.000000    3.304506    4.248041    3.671174
```

| Mesh | Distinct points | Bands | Complete to (eV) | Least direct gap (eV) | ε₁(0) along x | Along y | Along z | Mean |
| --- | --- | --- | --- | --- | --- | --- | --- | --- |
| 3×2×1 | 3 | 400 | 25.06 | 2.202 | 3.299 | 4.223 | 3.682 | 3.735 |
| 4×3×2 | 12 | 400 | 24.66 | 2.031 | 3.304 | 4.248 | 3.671 | 3.741 |

A run is complete up to its top band's lowest level, measured from the valence top. VASP rounds the number of bands up to suit its processors, so two meshes can have unlike numbers. The finer mesh is the one used from here on. As a check, the static limit was also summed directly from the dipoles at the mesh's points, as ε = 1 + (8π e²/V) Σ w r²/ΔE, where r² is the squared dipole as a mean over x, y and z, with e² = 14.400 eV Å, V = 643.66 Å³ and w each point's weight with its spins. That gives 3.741, against 3.741 from VASP. Up to 22 eV, where both runs are complete, this sum is 3.593 on the coarser mesh and 3.599 on the finer. The table shows how this sum and the oscillator strengths build up with the transitions' energy.

| Up to (eV) | ε₁(0) so far | Electrons' worth of strength |
| --- | --- | --- |
| 3 | 1.077 | 0.25 |
| 4 | 1.387 | 2.13 |
| 5 | 1.722 | 5.28 |
| 6 | 2.073 | 10.27 |
| 7 | 2.312 | 14.90 |
| 8 | 2.468 | 18.97 |
| 9 | 2.602 | 23.51 |
| 10 | 2.735 | 29.08 |
| 12 | 2.966 | 42.07 |
| 14 | 3.137 | 55.57 |
| 16 | 3.287 | 71.23 |
| 18 | 3.428 | 90.22 |
| 20 | 3.529 | 107.22 |
| 22 | 3.599 | 121.54 |
| 24 | 3.656 | 135.58 |
| 26 | 3.690 | 145.42 |
| 28 | 3.706 | 150.75 |
| 30 | 3.714 | 153.65 |
| all | 3.741 | 171.72 |

A complete set of bands would give about the cell's 424 electrons, so 252 are missing, all in transitions above 24.66 eV. One electron's strength at the energy ΔE adds (4π e² ħ²/mV)/ΔE² = 2.14 eV²/ΔE² to the static permittivity. So the permittivity here is too low, by at most 252 × 2.14/24.66² = 0.89, and by less as far as those transitions lie higher.

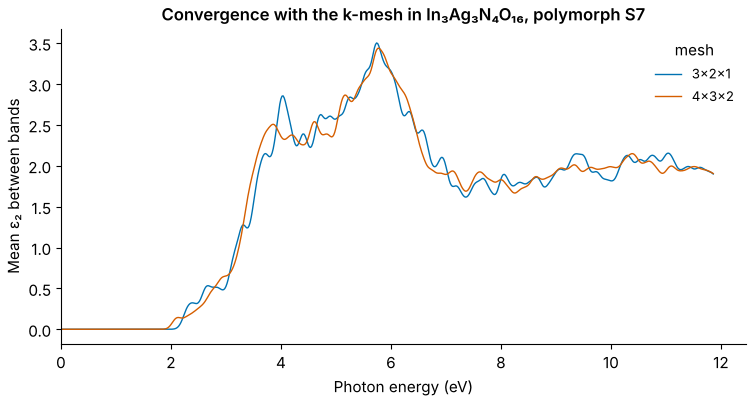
The mean ε₂ of transitions between bands on each k-mesh, as calculated, with no shift and no further smoothing.

#### The gap

The band edges were sought on the finer mesh and in a further run at the held density, at Γ and at the band edges' own points. These are VASP's levels in eV round the gap, where the edges and the least direct gap lie.

```
 k-point     2 :       0.5000   -0.3333    0.3333
  band No.  band energies     occupation
    211       2.8942      2.00000
    212       2.9765      2.00000
    213       5.2526      0.00000
    214       5.4328      0.00000
 k-point     3 :       0.0000    0.0000    0.0000
  band No.  band energies     occupation
    211       2.8237      2.00000
    212       2.9086      2.00000
    213       4.7709      0.00000
    214       5.4309      0.00000
```

So r²SCAN+rVV10 has the valence top at (0.5, -0.333, 0.333) and the conduction bottom at Γ, and its gap is 4.7709 − 2.9765 = 1.794 eV. The least direct gap is 1.862 eV, at Γ.

A semilocal functional tends to make gaps too narrow, so the levels were calculated again in the hybrid HSE06. A gap needs fewer k-points than a spectrum does. It was run at 500 eV on a 3×2×2 mesh, with the band edges' own points added at no weight where the mesh lacks them. r²SCAN was run first with the same settings and no rVV10, to give the starting orbitals and a gap to compare with.

```
 k-point     9 :       0.5000   -0.3333    0.3333
  band No.  band energies     occupation
    211       2.9047      2.00000
    212       2.9866      2.00000
    213       5.2773      0.00000
    214       5.4503      0.00000
 k-point     1 :       0.0000    0.0000    0.0000
  band No.  band energies     occupation
    211       2.8338      2.00000
    212       2.9188      2.00000
    213       4.8192      0.00000
    214       5.4478      0.00000
```

Its gap is 4.8192 − 2.9866 = 1.833 eV, and its least direct gap among these few points 1.900 eV. The hybrid then took these settings and cycles.

```
ENCUT = 500
NBANDS = 240
GGA = PE
LHFCALC = True
HFSCREEN = 0.20787
PRECFOCK = Fast
```

```
       N       E                     dE             d eps       ncg     rms          rms(c)
DAV:   1    -0.349579585266E+03   -0.34958E+03   -0.46598E+00  8064   0.162E+01    0.184E+00
DAV:   2    -0.349667360501E+03   -0.87775E-01   -0.58457E-01  8464   0.475E+00    0.134E+00
DAV:   3    -0.349661938573E+03    0.54219E-02   -0.85061E-02  7984   0.226E+00    0.913E-01
DAV:   4    -0.349659857881E+03    0.20807E-02   -0.21525E-02  7200   0.133E+00    0.637E-01
DAV:   5    -0.349659008915E+03    0.84897E-03   -0.48000E-03  4224   0.710E-01    0.478E-01
DAV:   6    -0.349658387926E+03    0.62099E-03   -0.12590E-03  3024   0.561E-01    0.355E-01
DAV:   7    -0.349658072661E+03    0.31526E-03   -0.10362E-03  3024   0.501E-01
   1 F= -.34965807E+03 E0= -.34965807E+03  d E =-.139113E-49
```

These are its levels at every point that was run.

```
 k-point     1 :       0.0000    0.0000    0.0000
  band No.  band energies     occupation
    211       1.9081      2.00000
    212       1.9972      2.00000
    213       5.1456      0.00000
    214       5.9447      0.00000
 k-point     2 :       0.3333    0.0000    0.0000
  band No.  band energies     occupation
    211       1.9393      2.00000
    212       2.0016      2.00000
    213       5.5731      0.00000
    214       5.8815      0.00000
 k-point     3 :       0.0000    0.5000    0.0000
  band No.  band energies     occupation
    211       1.9260      2.00000
    212       2.0225      2.00000
    213       5.7729      0.00000
    214       5.8889      0.00000
 k-point     4 :       0.3333    0.5000    0.0000
  band No.  band energies     occupation
    211       1.9589      2.00000
    212       2.0339      2.00000
    213       5.8885      0.00000
    214       5.9520      0.00000
 k-point     5 :       0.0000    0.0000    0.5000
  band No.  band energies     occupation
    211       1.9918      2.00000
    212       2.0257      2.00000
    213       5.2089      0.00000
    214       5.9526      0.00000
 k-point     6 :       0.3333    0.0000    0.5000
  band No.  band energies     occupation
    211       1.9999      2.00000
    212       2.0823      2.00000
    213       5.5350      0.00000
    214       5.7971      0.00000
 k-point     7 :       0.0000    0.5000    0.5000
  band No.  band energies     occupation
    211       1.9634      2.00000
    212       2.0210      2.00000
    213       5.7598      0.00000
    214       5.8190      0.00000
 k-point     8 :       0.3333    0.5000    0.5000
  band No.  band energies     occupation
    211       2.0016      2.00000
    212       2.0830      2.00000
    213       5.8299      0.00000
    214       5.9367      0.00000
 k-point     9 :       0.5000   -0.3333    0.3333
  band No.  band energies     occupation
    211       2.0008      2.00000
    212       2.0901      2.00000
    213       5.7330      0.00000
    214       5.9326      0.00000
```

The valence top lies at (0.5, -0.333, 0.333) and the conduction bottom at Γ, so the gap is 5.1456 − 2.0901 = 3.055 eV. Among these points the least direct gap is 3.148 eV, at Γ. At the same settings the hybrid thus changes the gap by +1.223 eV. Those settings, with no rVV10, a lower cutoff and fewer points, take the gap from r²SCAN+rVV10's 1.794 to 1.833 eV, which no error bar here covers. Against the gap of the spectrum's own bands, HSE06's lies 3.0555 − 1.7944 = 1.2611 eV higher. Moving all their empty levels up by that puts their least direct gap at 1.862 + 1.261 = 3.12 eV.

For an error bar both were run again on a 2×2×1 mesh. First r²SCAN, then HSE06:

```
 k-point     5 :       0.5000   -0.3333    0.3333
  band No.  band energies     occupation
    211       2.9027      2.00000
    212       2.9846      2.00000
    213       5.2773      0.00000
    214       5.4505      0.00000
 k-point     1 :       0.0000    0.0000    0.0000
  band No.  band energies     occupation
    211       2.8310      2.00000
    212       2.9165      2.00000
    213       4.8208      0.00000
    214       5.4484      0.00000
```

```
 k-point     5 :       0.5000   -0.3333    0.3333
  band No.  band energies     occupation
    211       2.0015      2.00000
    212       2.0904      1.99979
    213       5.7316      0.00000
    214       5.9315      0.00000
 k-point     1 :       0.0000    0.0000    0.0000
  band No.  band energies     occupation
    211       1.9059      2.00000
    212       1.9949      2.00000
    213       5.1501      0.00000
    214       5.9464      0.00000
```

Here the gaps are 4.8208 − 2.9846 = 1.836 eV and 5.1501 − 2.0904 = 3.060 eV, so the hybrid's change is +1.223 eV. HSE06's gaps on the two meshes differ by |3.0555 − 3.0597| = 0.0042 eV.

Heavy atoms' orbitals make up part of the band edges, so r²SCAN was also run with spinors and spin–orbit coupling, self-consistently on a 2×2×1 mesh with the band edges' own points added. These are the edges without the coupling, and then with it, where each level holds one electron.

```
 k-point     5 :       0.5000   -0.3333    0.3333
  band No.  band energies     occupation
    211       2.9028      2.00000
    212       2.9847      2.00000
    213       5.2773      0.00000
    214       5.4505      0.00000
 k-point     1 :       0.0000    0.0000    0.0000
  band No.  band energies     occupation
    211       2.8311      2.00000
    212       2.9165      2.00000
    213       4.8207      0.00000
    214       5.4484      0.00000
```

```
 k-point     5 :       0.5000   -0.3333    0.3333
  band No.  band energies     occupation
    421       2.9210      1.00000
    422       2.9361      1.00000
    423       3.0079      1.00000
    424       3.0172      1.00000
    425       5.2771      0.00000
    426       5.2775      0.00000
    427       5.4502      0.00000
    428       5.4517      0.00000
 k-point     1 :       0.0000    0.0000    0.0000
  band No.  band energies     occupation
    421       2.8605      1.00000
    422       2.8605      1.00000
    423       2.9441      1.00000
    424       2.9441      1.00000
    425       4.8214      0.00000
    426       4.8214      0.00000
    427       5.4487      0.00000
    428       5.4487      0.00000
```

The gap goes from 4.8207 − 2.9847 = 1.836 eV to 4.8214 − 3.0172 = 1.804 eV, a change of -0.032 eV. Added to HSE06's gap, that gives 3.02 eV. The spectrum below leaves the coupling out.

#### Which transitions are allowed

A transition's oscillator strength along an axis is f = ΔE |r|² / (ħ²/2m), with r the dipole between its two states, read from VASP's file WAVEDER. It is added up over degenerate levels, for one spin. ħ²/2m is 3.810 eV Å². Here and below, physical constants are CODATA's. V1 is the highest filled band and C1 the lowest empty one. Here a transition counts as allowed if f reaches 0.05 along some axis, as forbidden if it stays under 0.001, and as weak in between. These are the lowest at the points of the further run, among those from at most the 11 highest filled bands to at most the 7 lowest empty ones, with r²SCAN+rVV10's own energies.

At (-0.125, -0.167, 0.25):

| ΔE (eV) | From | To | r² along x, y, z (Å²) | f along x | f along y | f along z | Kind |
| --- | --- | --- | --- | --- | --- | --- | --- |
| 2.031 | V1 (Ag d 55% and O p 42%) | C1 (In s 42%, O p 23% and O s 16%) | 0.0014, 0.0049, 0.0218 | 0.0008 | 0.0026 | 0.0116 | weak |
| 2.080 | V2 (Ag d 58% and O p 39%) | C1 (In s 42%, O p 23% and O s 16%) | 0.0005, 0.0332, 0.1082 | 0.0003 | 0.0181 | 0.0591 | allowed |
| 2.201 | V3 (Ag d 50% and O p 48%) | C1 (In s 42%, O p 23% and O s 16%) | 0.0032, 0.0091, 0.0200 | 0.0019 | 0.0053 | 0.0115 | weak |
| 2.278 | V4 (Ag d 59% and O p 37%) | C1 (In s 42%, O p 23% and O s 16%) | 0.0033, 0.0038, 0.0236 | 0.0020 | 0.0023 | 0.0141 | weak |
| 2.374 | V5 (Ag d 58% and O p 39%) | C1 (In s 42%, O p 23% and O s 16%) | 0.0009, 0.0002, 0.0057 | 0.0006 | 0.0001 | 0.0036 | weak |
| 2.416 | V6 (Ag d 61% and O p 36%) | C1 (In s 42%, O p 23% and O s 16%) | 0.0052, 0.0013, 0.0104 | 0.0033 | 0.0008 | 0.0066 | weak |
| 2.509 | V1 (Ag d 55% and O p 42%) | C2 (N p 44% and O p 44%) | 0.0026, 0.0037, 0.0021 | 0.0017 | 0.0025 | 0.0014 | weak |
| 2.550 | V7 (Ag d 58% and O p 39%) | C1 (In s 42%, O p 23% and O s 16%) | 0.0144, 0.0002, 0.0169 | 0.0096 | 0.0001 | 0.0113 | weak |
| 2.557 | V2 (Ag d 58% and O p 39%) | C2 (N p 44% and O p 44%) | 0.0001, 0.0028, 0.0119 | 0.0001 | 0.0019 | 0.0080 | weak |
| 2.567 | V1 (Ag d 55% and O p 42%) | C3 (O p 48% and N p 40%) | 0.0049, 0.0026, 0.0029 | 0.0033 | 0.0018 | 0.0020 | weak |
| 2.615 | V2 (Ag d 58% and O p 39%) | C3 (O p 48% and N p 40%) | 0.0023, 0.0096, 0.0021 | 0.0016 | 0.0066 | 0.0014 | weak |
| 2.622 | V8 (Ag d 66% and O p 31%) | C1 (In s 42%, O p 23% and O s 16%) | 0.0003, 0.0006, 0.0037 | 0.0002 | 0.0004 | 0.0025 | weak |

At (0.5, -0.333, 0.333):

| ΔE (eV) | From | To | r² along x, y, z (Å²) | f along x | f along y | f along z | Kind |
| --- | --- | --- | --- | --- | --- | --- | --- |
| 2.276 | V1 (Ag d 57% and O p 40%) | C1 (O p 40% and N p 39%) | 0.0040, 0.0008, 0.0116 | 0.0024 | 0.0005 | 0.0069 | weak |
| 2.358 | V2 (Ag d 53% and O p 44%) | C1 (O p 40% and N p 39%) | 0.0026, 0.0003, 0.0095 | 0.0016 | 0.0002 | 0.0059 | weak |
| 2.456 | V1 (Ag d 57% and O p 40%) | C2 (O p 47% and N p 39%) | 0.0021, 0.0202, 0.0043 | 0.0014 | 0.0130 | 0.0028 | weak |
| 2.483 | V3 (Ag d 54% and O p 44%) | C1 (O p 40% and N p 39%) | 0.0023, 0.0059, 0.0050 | 0.0015 | 0.0038 | 0.0032 | weak |
| 2.528 | V1 (Ag d 57% and O p 40%) | C3 (O p 46% and N p 43%) | 0.0027, 0.0003, 0.0008 | 0.0018 | 0.0002 | 0.0005 | weak |
| 2.539 | V2 (Ag d 53% and O p 44%) | C2 (O p 47% and N p 39%) | 0.0000, 0.0051, 0.0025 | 0.0000 | 0.0034 | 0.0017 | weak |
| 2.588 | V4 (Ag d 56% and O p 40%) | C1 (O p 40% and N p 39%) | 0.0001, 0.0075, 0.0047 | 0.0000 | 0.0051 | 0.0032 | weak |
| 2.611 | V2 (Ag d 53% and O p 44%) | C3 (O p 46% and N p 43%) | 0.0000, 0.0021, 0.0048 | 0.0000 | 0.0015 | 0.0033 | weak |
| 2.664 | V3 (Ag d 54% and O p 44%) | C2 (O p 47% and N p 39%) | 0.0008, 0.0066, 0.0118 | 0.0006 | 0.0046 | 0.0082 | weak |
| 2.669 | V1 (Ag d 57% and O p 40%) | C4 (O p 49% and N p 41%) | 0.0001, 0.0056, 0.0035 | 0.0001 | 0.0039 | 0.0025 | weak |
| 2.669 | V5 (Ag d 60% and O p 37%) | C1 (O p 40% and N p 39%) | 0.0036, 0.0089, 0.0014 | 0.0025 | 0.0062 | 0.0010 | weak |
| 2.714 | V6 (Ag d 57% and O p 40%) | C1 (O p 40% and N p 39%) | 0.0000, 0.0006, 0.0024 | 0.0000 | 0.0004 | 0.0017 | weak |

At Γ:

| ΔE (eV) | From | To | r² along x, y, z (Å²) | f along x | f along y | f along z | Kind |
| --- | --- | --- | --- | --- | --- | --- | --- |
| 1.862 | V1 (Ag d 54% and O p 43%) | C1 (In s 50%, O s 20% and O p 15%) | 0.0005, 0.0107, 0.0244 | 0.0002 | 0.0053 | 0.0119 | weak |
| 1.947 | V2 (Ag d 53% and O p 44%) | C1 (In s 50%, O s 20% and O p 15%) | 0.0032, 0.0077, 0.0012 | 0.0016 | 0.0040 | 0.0006 | weak |
| 2.043 | V3 (Ag d 58% and O p 40%) | C1 (In s 50%, O s 20% and O p 15%) | 0.0016, 0.0009, 0.0230 | 0.0009 | 0.0005 | 0.0123 | weak |
| 2.067 | V4 (Ag d 52% and O p 45%) | C1 (In s 50%, O s 20% and O p 15%) | 0.0029, 0.0510, 0.0788 | 0.0016 | 0.0277 | 0.0427 | weak |
| 2.107 | V5 (Ag d 63% and O p 32%) | C1 (In s 50%, O s 20% and O p 15%) | 0.0089, 0.0368, 0.0075 | 0.0049 | 0.0204 | 0.0041 | weak |
| 2.234 | V6 (Ag d 62% and O p 35%) | C1 (In s 50%, O s 20% and O p 15%) | 0.0082, 0.0000, 0.0047 | 0.0048 | 0.0000 | 0.0027 | weak |
| 2.340 | V7 (Ag d 59% and O p 37%) | C1 (In s 50%, O s 20% and O p 15%) | 0.0000, 0.0020, 0.0412 | 0.0000 | 0.0012 | 0.0253 | weak |
| 2.452 | V8 (Ag d 68% and O p 30%) | C1 (In s 50%, O s 20% and O p 15%) | 0.0018, 0.0014, 0.0000 | 0.0012 | 0.0009 | 0.0000 | weak |
| 2.485 | V9 (Ag d 59% and O p 38%) | C1 (In s 50%, O s 20% and O p 15%) | 0.0144, 0.0000, 0.0001 | 0.0094 | 0.0000 | 0.0000 | weak |
| 2.522 | V1 (Ag d 54% and O p 43%) | C2 (O p 46% and N p 43%) | 0.0015, 0.0000, 0.0134 | 0.0010 | 0.0000 | 0.0089 | weak |
| 2.562 | V10 (Ag d 64% and O p 34%) | C1 (In s 50%, O s 20% and O p 15%) | 0.0076, 0.0004, 0.0002 | 0.0051 | 0.0002 | 0.0001 | weak |
| 2.606 | V11 (Ag d 52% and O p 44%) | C1 (In s 50%, O s 20% and O p 15%) | 0.0004, 0.0026, 0.0106 | 0.0003 | 0.0018 | 0.0072 | weak |

The lowest transition, at Γ, goes from Ag d 54% and O p 43% to In s 50%, O s 20% and O p 15%. It is weak, with f = 0.012 along z. The lowest allowed one at the points listed lies 0.218 eV higher, at (-0.125, -0.167, 0.25).

#### The spectrum

These are rows of VASP's imaginary part, every 0.1 eV and then every 0.5, on the 4×3×2 mesh, from just under the gap, before any shift.

```
  frequency dependent IMAGINARY DIELECTRIC FUNCTION (independent particle, no local field effects) density-density
     E(ev)      X         Y         Z
    1.600000    0.000000    0.000000    0.000000
    1.700000    0.000000    0.000000    0.000001
    1.800000    0.000008    0.000061    0.000197
    1.900000    0.000466    0.003874    0.011505
    2.000000    0.005965    0.046142    0.118578
    2.100000    0.020490    0.129921    0.260972
    2.200000    0.037664    0.143817    0.242563
    2.300000    0.069935    0.164071    0.254409
    2.400000    0.118050    0.222658    0.271029
    2.500000    0.146581    0.289414    0.330081
    2.600000    0.160421    0.367894    0.444761
    2.700000    0.203439    0.457037    0.626693
    2.800000    0.317336    0.561760    0.689255
    2.900000    0.455667    0.718870    0.683812
    3.000000    0.457263    0.803260    0.677535
    3.100000    0.561068    0.933691    0.627470
    3.200000    0.656710    1.278714    0.765172
    3.300000    0.680401    1.973345    1.020315
    3.400000    0.786657    2.587773    1.481011
    3.500000    0.981429    2.762727    2.106119
    3.600000    1.088734    3.137953    2.373632
    3.700000    1.309533    3.752900    2.004863
    3.800000    1.784155    3.941484    1.763407
    3.900000    1.669546    3.979873    1.847921
    4.000000    1.279154    3.871297    1.936325
    4.100000    1.140780    3.834938    1.992354
    4.200000    1.199488    3.825175    2.098930
    4.300000    1.327522    3.445599    2.135644
    4.400000    1.504400    2.954812    2.320181
    4.500000    1.673019    2.883208    2.494425
    4.600000    1.943115    3.073897    2.611335
    4.700000    1.828432    2.883700    2.533480
    4.800000    1.794056    2.776213    2.581656
    4.900000    1.807951    2.703748    2.585746
    5.000000    1.799628    2.778541    2.793292
    5.100000    1.935053    3.253654    3.158019
    5.200000    1.956856    3.623170    2.978327
    5.300000    1.870770    3.536824    2.961364
    5.400000    2.092007    3.605443    3.103274
    5.500000    2.174507    3.780166    3.138356
    5.600000    2.049989    4.204825    3.070213
    5.700000    2.094607    4.864842    3.087615
    5.800000    2.323399    4.698088    3.201563
    5.900000    2.543695    4.074804    3.275545
    6.000000    2.381098    3.678320    3.380058
    6.100000    2.152303    3.582961    3.400251
    6.200000    2.098303    3.572179    3.123711
    6.300000    2.090285    3.554587    2.732936
    6.400000    2.108866    3.293277    2.335646
    6.500000    1.991096    3.032964    1.933094
    6.600000    1.888476    2.764679    1.595930
    6.700000    1.961466    2.516811    1.434668
    6.800000    1.990093    2.389171    1.404827
    6.900000    1.915792    2.381767    1.446950
    7.000000    1.787354    2.457810    1.418660
    7.100000    1.739041    2.680101    1.352568
    7.200000    1.711999    2.643657    1.274930
    7.300000    1.706240    2.267625    1.232455
    7.400000    1.641865    2.185380    1.280683
    7.500000    1.979346    2.149192    1.380954
    7.600000    2.252844    2.074912    1.440862
    7.700000    1.989506    2.194177    1.472595
    7.800000    1.898128    2.160865    1.412042
    7.900000    2.019133    2.032369    1.348432
    8.000000    2.190600    1.967320    1.328265
    8.100000    2.028528    1.888915    1.398632
    8.200000    1.806920    1.833833    1.420975
    8.300000    1.810428    1.836936    1.400025
    8.400000    1.902596    1.841919    1.431018
    8.500000    2.009368    1.895137    1.401006
    8.600000    2.123200    1.999442    1.440946
    8.700000    2.044465    1.975723    1.521765
    8.800000    2.074854    1.947999    1.505764
    8.900000    2.052561    2.047387    1.528149
    9.000000    2.125319    2.098367    1.542901
    9.100000    2.229762    2.093442    1.583590
    9.200000    2.149619    2.095666    1.649077
    9.300000    2.146551    2.123862    1.743398
    9.400000    2.036658    2.118940    1.786414
    9.500000    1.949856    2.048317    1.795429
    9.600000    1.992141    2.105011    1.824165
    9.700000    1.996308    2.080096    1.814416
    9.800000    2.099820    1.985601    1.793803
    9.900000    2.133790    1.975984    1.820257
   10.000000    2.076967    2.033138    1.846471
   10.100000    2.036183    2.094230    1.805586
   10.200000    2.042611    2.257161    1.802619
   10.300000    2.028871    2.406429    1.917641
   10.400000    2.060059    2.314746    2.062913
   10.500000    2.044842    2.056199    2.093690
   10.600000    2.037664    1.958353    2.119218
   10.700000    2.038277    1.977477    2.151875
   10.800000    1.985096    1.927456    2.099441
   10.900000    1.920188    1.813922    2.009132
   11.000000    1.933357    1.866259    1.993330
   11.100000    1.973837    1.938032    2.092090
   11.200000    1.840213    1.966392    2.059106
   11.300000    1.833564    1.976912    2.014028
   11.400000    1.904468    1.931203    2.055142
   11.500000    1.915702    1.873408    2.180412
   11.600000    1.883063    1.854924    2.180354
   11.700000    1.862486    1.840903    2.147468
   11.800000    1.832572    1.803141    2.152737
   12.000000    1.698921    1.700371    1.937281
   12.500000    1.670121    1.680794    1.838107
   13.000000    1.611875    1.538823    1.635064
   13.500000    1.721804    1.599526    1.691285
   14.000000    2.954261    1.584817    2.299960
   14.500000    1.546215    1.698954    1.794939
   15.000000    1.409926    1.819458    1.729834
   15.500000    1.498675    1.646281    1.754716
   16.000000    1.573815    1.973012    1.753749
   16.500000    1.658391    2.054691    1.870592
   17.000000    1.521291    2.138446    2.066294
   17.500000    1.540309    2.081717    2.028967
   18.000000    1.517218    2.138192    1.937364
   18.500000    1.419057    2.057717    1.789283
   19.000000    1.321605    1.622385    1.528776
   19.500000    1.270189    1.292570    1.372851
   20.000000    1.161643    1.189921    1.241196
   20.500000    1.156127    1.174996    1.246222
   21.000000    1.078058    1.124704    1.194747
   21.500000    1.096662    1.133408    1.155759
   22.000000    1.021940    1.136061    1.127190
   22.500000    1.004161    1.149480    1.112048
   23.000000    1.013385    1.171462    1.100462
   23.500000    0.890088    0.949906    1.013660
```

Every transition under 30 eV was moved up by the 1.261 eV that brings the gap to HSE06's, with its dipole kept, and ε₁ was found again. That takes the mean static permittivity from 3.74 to 3.32, with principal values from 2.71 to 3.73.

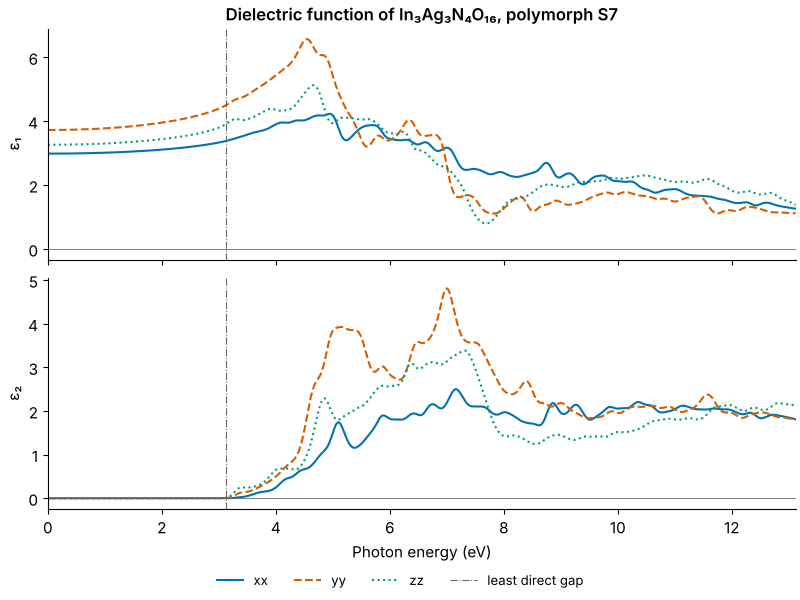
The real (top) and imaginary (bottom) diagonal parts of the dielectric tensor from independent transitions in r²SCAN+rVV10, moved up by 1.26 eV to HSE06's gap, smoothed by 0.05 eV.

The table gives the tensor that results, in the axes above, each value as a mean over 0.02 eV. The complex index is n + ik = √ε, the absorption coefficient is α = 4πk/λ, and the reflectance face on is |(√ε − 1)/(√ε + 1)|². In the table n, k and α are those of the mean of the tensor's diagonal, and R is the mean over its three principal polarisations.

| Energy (eV) | ε₁ xx | ε₁ yy | ε₁ zz | ε₁ xy | ε₁ xz | ε₁ yz | ε₂ xx | ε₂ yy | ε₂ zz | ε₂ xy | ε₂ xz | ε₂ yz | n | k | α (1/µm) | R (%) |
| --- | --- | --- | --- | --- | --- | --- | --- | --- | --- | --- | --- | --- | --- | --- | --- | --- |
| 0.0 | 2.99 | 3.73 | 3.26 | 0.02 | 0.39 | 0.02 | 0.00 | 0.00 | 0.00 | 0.00 | 0.00 | 0.00 | 1.823 | 0.000 | 0.00 | 8.5 |
| 0.5 | 2.99 | 3.74 | 3.27 | 0.02 | 0.39 | 0.02 | 0.00 | 0.00 | 0.00 | 0.00 | 0.00 | 0.00 | 1.826 | 0.000 | 0.00 | 8.5 |
| 1.0 | 3.01 | 3.78 | 3.30 | 0.01 | 0.40 | 0.02 | 0.00 | 0.00 | 0.00 | 0.00 | 0.00 | 0.00 | 1.834 | 0.000 | 0.00 | 8.6 |
| 1.5 | 3.05 | 3.85 | 3.36 | 0.01 | 0.41 | 0.02 | 0.00 | 0.00 | 0.00 | 0.00 | 0.00 | 0.00 | 1.849 | 0.000 | 0.00 | 8.8 |
| 2.0 | 3.11 | 3.95 | 3.44 | 0.01 | 0.43 | 0.02 | 0.00 | 0.00 | 0.00 | 0.00 | 0.00 | 0.00 | 1.871 | 0.000 | 0.00 | 9.2 |
| 2.2 | 3.14 | 4.01 | 3.48 | 0.01 | 0.44 | 0.02 | 0.00 | 0.00 | 0.00 | 0.00 | 0.00 | 0.00 | 1.883 | 0.000 | 0.00 | 9.3 |
| 2.3 | 3.16 | 4.05 | 3.51 | 0.01 | 0.45 | 0.02 | 0.00 | 0.00 | 0.00 | 0.00 | 0.00 | 0.00 | 1.890 | 0.000 | 0.00 | 9.4 |
| 2.4 | 3.18 | 4.08 | 3.54 | 0.00 | 0.46 | 0.02 | 0.00 | 0.00 | 0.00 | 0.00 | 0.00 | 0.00 | 1.897 | 0.000 | 0.00 | 9.5 |
| 2.5 | 3.20 | 4.12 | 3.57 | 0.00 | 0.46 | 0.02 | 0.00 | 0.00 | 0.00 | 0.00 | 0.00 | 0.00 | 1.905 | 0.000 | 0.00 | 9.6 |
| 2.6 | 3.22 | 4.16 | 3.60 | 0.00 | 0.47 | 0.01 | 0.00 | 0.00 | 0.00 | 0.00 | 0.00 | 0.00 | 1.914 | 0.000 | 0.00 | 9.8 |
| 2.7 | 3.24 | 4.21 | 3.64 | 0.00 | 0.48 | 0.01 | 0.00 | 0.00 | 0.00 | 0.00 | 0.00 | 0.00 | 1.923 | 0.000 | 0.00 | 9.9 |
| 2.8 | 3.27 | 4.26 | 3.68 | 0.00 | 0.49 | 0.01 | 0.00 | 0.00 | 0.00 | 0.00 | 0.00 | 0.00 | 1.934 | 0.000 | 0.00 | 10.1 |
| 2.9 | 3.30 | 4.32 | 3.73 | -0.01 | 0.50 | 0.00 | 0.00 | 0.00 | 0.00 | 0.00 | 0.00 | 0.00 | 1.946 | 0.000 | 0.00 | 10.2 |
| 3.0 | 3.33 | 4.39 | 3.80 | -0.01 | 0.52 | -0.01 | 0.00 | 0.00 | 0.00 | 0.00 | 0.00 | 0.00 | 1.960 | 0.000 | 0.00 | 10.4 |
| 3.1 | 3.37 | 4.47 | 3.88 | -0.02 | 0.53 | -0.03 | 0.00 | 0.00 | 0.00 | 0.00 | 0.00 | 0.00 | 1.977 | 0.000 | 0.00 | 10.7 |
| 3.2 | 3.42 | 4.58 | 4.00 | -0.02 | 0.55 | -0.07 | 0.00 | 0.01 | 0.03 | 0.00 | 0.00 | -0.02 | 2.000 | 0.004 | 0.13 | 11.0 |
| 3.3 | 3.47 | 4.69 | 4.09 | -0.04 | 0.58 | -0.09 | 0.01 | 0.08 | 0.19 | 0.00 | 0.00 | -0.11 | 2.021 | 0.023 | 0.78 | 11.3 |
| 3.4 | 3.52 | 4.73 | 4.02 | -0.05 | 0.61 | 0.00 | 0.03 | 0.14 | 0.26 | -0.01 | 0.02 | -0.17 | 2.023 | 0.036 | 1.22 | 11.4 |
| 3.5 | 3.58 | 4.82 | 4.06 | -0.06 | 0.63 | 0.05 | 0.05 | 0.14 | 0.24 | -0.02 | 0.04 | -0.16 | 2.038 | 0.035 | 1.23 | 11.6 |
| 3.6 | 3.64 | 4.94 | 4.12 | -0.07 | 0.65 | 0.09 | 0.09 | 0.19 | 0.26 | -0.05 | 0.06 | -0.15 | 2.058 | 0.044 | 1.59 | 11.9 |
| 3.7 | 3.68 | 5.05 | 4.21 | -0.06 | 0.67 | 0.12 | 0.13 | 0.25 | 0.29 | -0.08 | 0.10 | -0.14 | 2.078 | 0.054 | 2.03 | 12.2 |
| 3.8 | 3.72 | 5.17 | 4.31 | -0.04 | 0.67 | 0.16 | 0.15 | 0.32 | 0.37 | -0.09 | 0.13 | -0.13 | 2.099 | 0.067 | 2.56 | 12.5 |
| 3.9 | 3.80 | 5.30 | 4.40 | -0.03 | 0.69 | 0.17 | 0.17 | 0.40 | 0.51 | -0.08 | 0.15 | -0.09 | 2.123 | 0.085 | 3.34 | 12.9 |
| 4.0 | 3.91 | 5.43 | 4.36 | -0.04 | 0.69 | 0.18 | 0.24 | 0.50 | 0.67 | -0.09 | 0.18 | -0.10 | 2.140 | 0.110 | 4.44 | 13.1 |
| 4.1 | 3.97 | 5.59 | 4.31 | -0.02 | 0.69 | 0.24 | 0.37 | 0.62 | 0.67 | -0.11 | 0.23 | -0.10 | 2.154 | 0.129 | 5.35 | 13.4 |
| 4.2 | 3.94 | 5.70 | 4.35 | -0.04 | 0.64 | 0.30 | 0.47 | 0.76 | 0.69 | -0.08 | 0.25 | -0.04 | 2.164 | 0.147 | 6.28 | 13.5 |
| 4.3 | 4.00 | 5.89 | 4.41 | -0.09 | 0.64 | 0.29 | 0.48 | 0.85 | 0.66 | -0.11 | 0.20 | 0.03 | 2.188 | 0.152 | 6.61 | 13.9 |
| 4.4 | 4.03 | 6.21 | 4.63 | -0.09 | 0.69 | 0.29 | 0.62 | 1.03 | 0.66 | -0.18 | 0.21 | 0.05 | 2.233 | 0.173 | 7.69 | 14.5 |
| 4.5 | 4.02 | 6.57 | 4.87 | -0.08 | 0.71 | 0.31 | 0.66 | 1.52 | 0.85 | -0.25 | 0.21 | 0.11 | 2.281 | 0.222 | 10.12 | 15.3 |
| 4.6 | 4.10 | 6.56 | 5.10 | 0.01 | 0.82 | 0.28 | 0.71 | 2.27 | 1.16 | -0.35 | 0.22 | 0.21 | 2.311 | 0.299 | 13.92 | 16.0 |
| 4.7 | 4.18 | 6.14 | 5.15 | 0.14 | 0.91 | 0.14 | 0.86 | 2.70 | 1.73 | -0.31 | 0.41 | 0.18 | 2.303 | 0.382 | 18.21 | 16.4 |
| 4.8 | 4.17 | 6.06 | 4.75 | 0.17 | 0.76 | 0.23 | 1.04 | 2.82 | 2.28 | -0.26 | 0.60 | 0.03 | 2.279 | 0.449 | 21.83 | 16.5 |
| 4.9 | 4.20 | 6.04 | 4.07 | 0.18 | 0.57 | 0.44 | 1.13 | 3.41 | 2.28 | -0.25 | 0.56 | 0.15 | 2.243 | 0.507 | 25.18 | 16.4 |
| 5.0 | 4.26 | 5.39 | 3.90 | 0.29 | 0.54 | 0.39 | 1.50 | 3.91 | 1.87 | -0.30 | 0.47 | 0.39 | 2.196 | 0.553 | 28.01 | 16.2 |
| 5.1 | 3.76 | 4.90 | 4.08 | 0.40 | 0.54 | 0.32 | 1.83 | 3.91 | 1.77 | -0.07 | 0.45 | 0.50 | 2.142 | 0.584 | 30.20 | 15.9 |
| 5.2 | 3.36 | 4.47 | 4.12 | 0.22 | 0.52 | 0.18 | 1.50 | 3.93 | 1.90 | 0.01 | 0.41 | 0.64 | 2.081 | 0.587 | 30.93 | 15.2 |
| 5.3 | 3.45 | 4.19 | 4.09 | 0.16 | 0.54 | -0.04 | 1.20 | 3.84 | 1.95 | -0.06 | 0.34 | 0.70 | 2.057 | 0.566 | 30.41 | 14.9 |
| 5.4 | 3.66 | 3.88 | 4.09 | 0.18 | 0.69 | -0.29 | 1.14 | 3.87 | 2.05 | -0.12 | 0.31 | 0.61 | 2.051 | 0.574 | 31.41 | 15.2 |
| 5.5 | 3.80 | 3.40 | 4.03 | 0.25 | 0.79 | -0.36 | 1.24 | 3.75 | 2.10 | -0.13 | 0.44 | 0.41 | 2.022 | 0.584 | 32.57 | 15.1 |
| 5.6 | 3.88 | 3.14 | 4.08 | 0.29 | 0.74 | -0.32 | 1.40 | 3.23 | 2.20 | -0.06 | 0.56 | 0.31 | 2.005 | 0.567 | 32.19 | 14.6 |
| 5.7 | 3.87 | 3.37 | 4.03 | 0.26 | 0.69 | -0.34 | 1.55 | 2.85 | 2.39 | -0.01 | 0.59 | 0.33 | 2.018 | 0.561 | 32.41 | 14.5 |
| 5.8 | 3.86 | 3.61 | 3.89 | 0.18 | 0.71 | -0.46 | 1.80 | 2.97 | 2.54 | -0.01 | 0.62 | 0.22 | 2.036 | 0.599 | 35.21 | 14.9 |
| 5.9 | 3.54 | 3.41 | 3.69 | 0.22 | 0.65 | -0.44 | 1.93 | 3.05 | 2.59 | -0.11 | 0.67 | 0.11 | 1.988 | 0.635 | 37.96 | 14.7 |
| 6.0 | 3.44 | 3.39 | 3.63 | 0.28 | 0.67 | -0.46 | 1.80 | 2.82 | 2.54 | -0.09 | 0.66 | -0.01 | 1.964 | 0.608 | 36.96 | 14.0 |
| 6.1 | 3.42 | 3.52 | 3.58 | 0.32 | 0.65 | -0.34 | 1.81 | 2.75 | 2.60 | -0.07 | 0.73 | -0.15 | 1.969 | 0.606 | 37.49 | 14.0 |
| 6.2 | 3.39 | 3.73 | 3.65 | 0.33 | 0.66 | -0.23 | 1.79 | 2.69 | 2.59 | -0.05 | 0.71 | -0.11 | 1.985 | 0.594 | 37.30 | 14.1 |
| 6.3 | 3.44 | 4.05 | 3.66 | 0.39 | 0.69 | -0.25 | 1.85 | 2.92 | 3.00 | -0.09 | 0.82 | -0.13 | 2.030 | 0.638 | 40.72 | 15.1 |
| 6.4 | 3.35 | 4.01 | 3.19 | 0.53 | 0.63 | -0.13 | 1.96 | 3.46 | 3.12 | 0.01 | 0.85 | -0.21 | 2.005 | 0.710 | 46.08 | 15.6 |
| 6.5 | 3.24 | 3.59 | 3.08 | 0.49 | 0.70 | -0.01 | 1.90 | 3.61 | 2.92 | 0.15 | 0.89 | -0.13 | 1.955 | 0.719 | 47.39 | 15.1 |
| 6.6 | 3.37 | 3.54 | 3.07 | 0.49 | 0.71 | -0.01 | 1.92 | 3.53 | 3.04 | 0.16 | 1.10 | -0.03 | 1.962 | 0.722 | 48.28 | 15.2 |
| 6.7 | 3.28 | 3.55 | 2.88 | 0.56 | 0.55 | -0.03 | 2.16 | 3.65 | 3.11 | 0.24 | 1.26 | 0.02 | 1.954 | 0.761 | 51.68 | 15.7 |
| 6.8 | 3.06 | 3.60 | 2.69 | 0.56 | 0.36 | -0.07 | 2.15 | 3.91 | 3.13 | 0.43 | 1.29 | 0.05 | 1.935 | 0.792 | 54.57 | 15.9 |
| 6.9 | 3.08 | 3.46 | 2.59 | 0.46 | 0.26 | -0.09 | 2.02 | 4.45 | 3.04 | 0.61 | 1.23 | 0.09 | 1.928 | 0.822 | 57.49 | 16.3 |
| 7.0 | 3.20 | 2.61 | 2.56 | 0.20 | 0.28 | -0.16 | 2.17 | 4.95 | 3.13 | 0.79 | 1.24 | 0.15 | 1.897 | 0.900 | 63.87 | 17.3 |
| 7.1 | 3.07 | 1.76 | 2.37 | -0.12 | 0.23 | -0.37 | 2.47 | 4.46 | 3.26 | 0.64 | 1.40 | 0.10 | 1.811 | 0.937 | 67.46 | 17.6 |
| 7.2 | 2.65 | 1.59 | 2.15 | -0.17 | 0.03 | -0.40 | 2.51 | 3.90 | 3.30 | 0.42 | 1.52 | -0.13 | 1.733 | 0.934 | 68.18 | 17.0 |
| 7.3 | 2.46 | 1.68 | 1.85 | -0.12 | -0.24 | -0.30 | 2.27 | 3.61 | 3.42 | 0.29 | 1.56 | -0.26 | 1.686 | 0.919 | 68.00 | 16.6 |
| 7.4 | 2.50 | 1.69 | 1.37 | -0.07 | -0.51 | -0.20 | 2.10 | 3.56 | 3.30 | 0.26 | 1.45 | -0.30 | 1.638 | 0.912 | 68.40 | 16.7 |
| 7.5 | 2.51 | 1.59 | 1.03 | -0.03 | -0.73 | -0.09 | 2.11 | 3.59 | 2.98 | 0.22 | 1.26 | -0.37 | 1.592 | 0.908 | 69.02 | 16.9 |
| 7.6 | 2.47 | 1.28 | 0.84 | 0.04 | -0.79 | 0.07 | 2.10 | 3.47 | 2.58 | 0.25 | 0.99 | -0.32 | 1.525 | 0.892 | 68.68 | 16.6 |
| 7.7 | 2.36 | 1.14 | 0.78 | 0.01 | -0.79 | 0.12 | 2.08 | 3.18 | 2.18 | 0.35 | 0.84 | -0.20 | 1.464 | 0.847 | 66.07 | 15.5 |
| 7.8 | 2.33 | 1.11 | 0.88 | -0.08 | -0.78 | 0.12 | 1.94 | 2.92 | 1.78 | 0.34 | 0.67 | -0.13 | 1.428 | 0.775 | 61.29 | 14.0 |
| 7.9 | 2.41 | 1.12 | 1.11 | -0.12 | -0.73 | 0.10 | 1.90 | 2.66 | 1.52 | 0.30 | 0.53 | -0.08 | 1.431 | 0.708 | 56.68 | 12.3 |
| 8.0 | 2.39 | 1.27 | 1.35 | -0.12 | -0.63 | 0.06 | 1.99 | 2.46 | 1.41 | 0.27 | 0.42 | -0.06 | 1.456 | 0.671 | 54.40 | 11.1 |
| 8.1 | 2.29 | 1.44 | 1.53 | -0.13 | -0.52 | 0.07 | 1.94 | 2.37 | 1.42 | 0.25 | 0.40 | -0.08 | 1.474 | 0.648 | 53.23 | 10.5 |
| 8.2 | 2.25 | 1.58 | 1.57 | -0.13 | -0.50 | 0.06 | 1.87 | 2.39 | 1.45 | 0.25 | 0.46 | 0.00 | 1.487 | 0.640 | 53.21 | 10.5 |
| 8.3 | 2.27 | 1.68 | 1.60 | -0.16 | -0.58 | -0.02 | 1.77 | 2.55 | 1.39 | 0.27 | 0.41 | -0.05 | 1.501 | 0.634 | 53.37 | 10.6 |
| 8.4 | 2.33 | 1.44 | 1.65 | -0.24 | -0.55 | 0.02 | 1.73 | 2.75 | 1.32 | 0.26 | 0.29 | -0.08 | 1.492 | 0.648 | 55.14 | 10.9 |
| 8.5 | 2.39 | 1.13 | 1.76 | -0.31 | -0.48 | 0.04 | 1.72 | 2.47 | 1.25 | 0.16 | 0.26 | -0.07 | 1.464 | 0.619 | 53.31 | 10.4 |
| 8.6 | 2.43 | 1.28 | 1.91 | -0.26 | -0.48 | 0.01 | 1.66 | 2.18 | 1.24 | 0.04 | 0.23 | -0.08 | 1.483 | 0.571 | 49.81 | 9.5 |
| 8.7 | 2.69 | 1.39 | 2.01 | -0.21 | -0.44 | 0.05 | 1.72 | 2.19 | 1.33 | 0.03 | 0.14 | -0.15 | 1.535 | 0.569 | 50.13 | 9.8 |
| 8.8 | 2.69 | 1.40 | 2.02 | -0.17 | -0.33 | 0.14 | 2.14 | 2.10 | 1.41 | -0.04 | 0.11 | -0.11 | 1.551 | 0.607 | 54.18 | 10.2 |
| 8.9 | 2.26 | 1.54 | 2.00 | -0.06 | -0.28 | 0.17 | 2.19 | 2.12 | 1.45 | -0.02 | 0.15 | -0.05 | 1.527 | 0.629 | 56.77 | 10.2 |
| 9.0 | 2.24 | 1.47 | 1.95 | -0.04 | -0.22 | 0.14 | 1.92 | 2.20 | 1.45 | 0.07 | 0.14 | 0.03 | 1.505 | 0.617 | 56.30 | 9.8 |
| 9.1 | 2.37 | 1.37 | 1.94 | -0.07 | -0.19 | 0.09 | 1.94 | 2.12 | 1.39 | 0.10 | 0.21 | 0.01 | 1.502 | 0.604 | 55.70 | 9.7 |
| 9.2 | 2.37 | 1.40 | 2.00 | -0.10 | -0.20 | 0.15 | 2.11 | 1.99 | 1.33 | 0.13 | 0.22 | 0.04 | 1.511 | 0.599 | 55.82 | 9.6 |
| 9.3 | 2.11 | 1.43 | 2.09 | -0.17 | -0.17 | 0.10 | 2.16 | 1.94 | 1.35 | 0.11 | 0.26 | 0.12 | 1.498 | 0.607 | 57.17 | 9.6 |
| 9.4 | 2.00 | 1.49 | 2.10 | -0.18 | -0.22 | 0.03 | 1.93 | 1.86 | 1.42 | 0.03 | 0.31 | 0.14 | 1.485 | 0.585 | 55.69 | 9.2 |
| 9.5 | 2.14 | 1.59 | 2.09 | -0.13 | -0.27 | -0.04 | 1.77 | 1.82 | 1.41 | -0.01 | 0.26 | 0.12 | 1.499 | 0.556 | 53.54 | 8.8 |
| 9.6 | 2.28 | 1.66 | 2.13 | -0.07 | -0.25 | -0.10 | 1.86 | 1.85 | 1.41 | 0.01 | 0.23 | 0.05 | 1.528 | 0.558 | 54.27 | 9.1 |
| 9.7 | 2.30 | 1.72 | 2.13 | -0.08 | -0.23 | -0.07 | 1.93 | 1.86 | 1.43 | 0.07 | 0.23 | -0.04 | 1.539 | 0.565 | 55.55 | 9.2 |
| 9.8 | 2.29 | 1.78 | 2.19 | -0.13 | -0.21 | -0.02 | 2.07 | 1.93 | 1.39 | 0.05 | 0.24 | -0.06 | 1.556 | 0.578 | 57.40 | 9.6 |
| 9.9 | 2.13 | 1.72 | 2.25 | -0.10 | -0.23 | 0.02 | 2.10 | 2.02 | 1.49 | 0.04 | 0.27 | -0.07 | 1.548 | 0.603 | 60.52 | 10.0 |
| 10.0 | 2.13 | 1.70 | 2.19 | -0.12 | -0.28 | 0.06 | 2.05 | 1.94 | 1.53 | 0.08 | 0.26 | -0.04 | 1.538 | 0.597 | 60.52 | 9.8 |
| 10.1 | 2.10 | 1.79 | 2.21 | -0.19 | -0.31 | 0.05 | 2.07 | 1.98 | 1.51 | 0.04 | 0.21 | 0.00 | 1.547 | 0.599 | 61.35 | 9.9 |
| 10.2 | 2.12 | 1.77 | 2.24 | -0.17 | -0.30 | 0.03 | 2.06 | 2.08 | 1.53 | -0.06 | 0.16 | -0.02 | 1.553 | 0.608 | 62.88 | 10.1 |
| 10.3 | 2.10 | 1.70 | 2.27 | -0.10 | -0.27 | 0.07 | 2.19 | 2.11 | 1.56 | -0.08 | 0.10 | -0.03 | 1.554 | 0.628 | 65.61 | 10.4 |
| 10.4 | 1.91 | 1.67 | 2.29 | -0.04 | -0.20 | 0.07 | 2.21 | 2.09 | 1.61 | -0.06 | 0.11 | 0.01 | 1.538 | 0.639 | 67.38 | 10.4 |
| 10.5 | 1.88 | 1.66 | 2.31 | -0.03 | -0.17 | 0.07 | 2.13 | 2.10 | 1.68 | 0.00 | 0.17 | 0.00 | 1.537 | 0.642 | 68.27 | 10.5 |
| 10.6 | 1.78 | 1.61 | 2.27 | -0.07 | -0.24 | 0.11 | 2.13 | 2.13 | 1.77 | 0.01 | 0.20 | 0.03 | 1.524 | 0.660 | 70.88 | 10.7 |
| 10.7 | 1.76 | 1.55 | 2.21 | -0.07 | -0.27 | 0.08 | 1.98 | 2.08 | 1.78 | -0.01 | 0.12 | 0.07 | 1.502 | 0.648 | 70.30 | 10.4 |
| 10.8 | 1.85 | 1.59 | 2.19 | -0.05 | -0.25 | 0.10 | 1.96 | 2.07 | 1.81 | -0.02 | 0.10 | 0.10 | 1.513 | 0.643 | 70.41 | 10.3 |
| 10.9 | 1.86 | 1.54 | 2.13 | -0.01 | -0.24 | 0.03 | 1.99 | 2.11 | 1.83 | 0.02 | 0.04 | 0.14 | 1.508 | 0.657 | 72.54 | 10.4 |
| 11.0 | 1.89 | 1.47 | 2.10 | -0.07 | -0.15 | 0.00 | 2.03 | 2.04 | 1.80 | 0.09 | -0.02 | 0.10 | 1.499 | 0.653 | 72.85 | 10.3 |
| 11.1 | 1.83 | 1.53 | 2.11 | -0.13 | -0.03 | 0.00 | 2.13 | 1.97 | 1.80 | 0.05 | 0.01 | 0.10 | 1.500 | 0.655 | 73.64 | 10.3 |
| 11.2 | 1.72 | 1.61 | 2.11 | -0.15 | 0.01 | -0.03 | 2.11 | 2.00 | 1.83 | 0.01 | 0.14 | 0.12 | 1.500 | 0.661 | 75.02 | 10.4 |
| 11.3 | 1.68 | 1.62 | 2.07 | -0.13 | -0.05 | -0.07 | 2.06 | 2.05 | 1.84 | -0.03 | 0.20 | 0.06 | 1.493 | 0.664 | 76.07 | 10.4 |
| 11.4 | 1.68 | 1.67 | 2.09 | -0.13 | -0.09 | -0.03 | 2.03 | 2.14 | 1.79 | -0.05 | 0.21 | 0.03 | 1.500 | 0.662 | 76.54 | 10.4 |
| 11.5 | 1.65 | 1.59 | 2.18 | -0.10 | -0.09 | -0.01 | 2.04 | 2.33 | 1.84 | -0.08 | 0.21 | 0.05 | 1.510 | 0.686 | 79.99 | 11.0 |
| 11.6 | 1.65 | 1.32 | 2.20 | -0.10 | -0.08 | -0.01 | 2.03 | 2.40 | 1.97 | -0.09 | 0.24 | 0.09 | 1.495 | 0.714 | 83.93 | 11.5 |
| 11.7 | 1.60 | 1.10 | 2.10 | -0.05 | -0.10 | -0.06 | 2.07 | 2.22 | 2.10 | -0.13 | 0.31 | 0.09 | 1.460 | 0.729 | 86.46 | 11.6 |
| 11.8 | 1.56 | 1.13 | 2.00 | -0.01 | -0.20 | -0.10 | 2.03 | 2.00 | 2.09 | -0.09 | 0.34 | 0.06 | 1.437 | 0.710 | 84.92 | 11.1 |
| 11.9 | 1.53 | 1.22 | 1.95 | -0.01 | -0.28 | -0.09 | 2.04 | 1.96 | 2.14 | -0.10 | 0.30 | 0.03 | 1.440 | 0.711 | 85.71 | 11.1 |
| 12.0 | 1.46 | 1.21 | 1.82 | 0.05 | -0.31 | -0.12 | 2.02 | 1.97 | 2.13 | -0.08 | 0.25 | 0.01 | 1.419 | 0.720 | 87.55 | 11.2 |
| 12.1 | 1.43 | 1.18 | 1.76 | 0.05 | -0.35 | -0.08 | 1.95 | 1.88 | 2.06 | 0.00 | 0.22 | -0.08 | 1.397 | 0.704 | 86.28 | 10.8 |
| 12.2 | 1.46 | 1.29 | 1.78 | -0.01 | -0.36 | -0.01 | 1.91 | 1.82 | 1.99 | 0.03 | 0.15 | -0.04 | 1.404 | 0.680 | 84.03 | 10.3 |
| 12.3 | 1.46 | 1.33 | 1.83 | -0.04 | -0.37 | -0.02 | 1.97 | 1.91 | 2.03 | 0.00 | 0.11 | -0.03 | 1.422 | 0.693 | 86.41 | 10.7 |
| 12.4 | 1.34 | 1.30 | 1.74 | -0.04 | -0.35 | 0.00 | 1.92 | 1.94 | 2.10 | -0.01 | 0.04 | -0.02 | 1.402 | 0.708 | 89.02 | 10.8 |
| 12.5 | 1.40 | 1.26 | 1.70 | -0.06 | -0.32 | 0.00 | 1.82 | 1.97 | 2.03 | -0.04 | 0.01 | 0.00 | 1.392 | 0.697 | 88.28 | 10.5 |
| 12.6 | 1.46 | 1.19 | 1.74 | -0.01 | -0.27 | -0.02 | 1.86 | 1.96 | 2.01 | -0.09 | -0.03 | 0.00 | 1.396 | 0.697 | 88.96 | 10.5 |
| 12.7 | 1.42 | 1.14 | 1.77 | 0.06 | -0.26 | -0.02 | 1.92 | 1.90 | 2.11 | -0.05 | -0.01 | -0.03 | 1.395 | 0.709 | 91.21 | 10.8 |
| 12.8 | 1.36 | 1.15 | 1.65 | 0.05 | -0.25 | 0.03 | 1.90 | 1.86 | 2.20 | 0.02 | -0.06 | -0.05 | 1.380 | 0.720 | 93.45 | 10.9 |
| 12.9 | 1.33 | 1.15 | 1.54 | 0.02 | -0.20 | 0.07 | 1.87 | 1.85 | 2.16 | 0.04 | -0.09 | 0.01 | 1.363 | 0.720 | 94.12 | 10.7 |
| 13.0 | 1.30 | 1.12 | 1.50 | -0.02 | -0.12 | 0.05 | 1.85 | 1.83 | 2.15 | 0.05 | -0.08 | 0.07 | 1.350 | 0.720 | 94.93 | 10.7 |
| 13.1 | 1.27 | 1.12 | 1.39 | -0.06 | -0.11 | -0.01 | 1.81 | 1.80 | 2.13 | 0.02 | -0.02 | 0.06 | 1.332 | 0.719 | 95.40 | 10.5 |
| 13.5 | 1.27 | 1.12 | 1.33 | -0.02 | -0.01 | -0.07 | 1.72 | 1.72 | 2.08 | -0.01 | 0.00 | 0.08 | 1.315 | 0.700 | 95.84 | 10.1 |
| 14.0 | 1.42 | 1.13 | 1.24 | -0.01 | -0.10 | -0.08 | 1.68 | 1.56 | 1.62 | -0.03 | 0.06 | -0.02 | 1.288 | 0.629 | 89.27 | 8.6 |
| 14.5 | 1.43 | 1.25 | 1.46 | -0.04 | -0.19 | -0.06 | 1.60 | 1.56 | 1.70 | -0.05 | 0.07 | -0.05 | 1.324 | 0.612 | 89.89 | 8.4 |
| 15.0 | 1.92 | 1.25 | 1.71 | -0.03 | -0.60 | 0.03 | 2.14 | 1.57 | 1.87 | -0.07 | -0.17 | -0.01 | 1.432 | 0.650 | 98.87 | 10.0 |
| 15.5 | 0.09 | 1.30 | 0.95 | 0.15 | 0.58 | -0.05 | 2.20 | 1.66 | 2.01 | 0.01 | -0.40 | -0.05 | 1.202 | 0.814 | 127.95 | 14.0 |
| 16.0 | 0.71 | 1.31 | 1.09 | 0.05 | 0.24 | 0.05 | 1.47 | 1.76 | 1.70 | 0.03 | 0.10 | -0.08 | 1.220 | 0.674 | 109.26 | 9.7 |
| 16.5 | 0.88 | 1.08 | 1.08 | 0.01 | 0.18 | 0.03 | 1.56 | 1.78 | 1.72 | 0.02 | 0.15 | -0.02 | 1.222 | 0.691 | 115.56 | 9.8 |
| 17.0 | 0.92 | 1.33 | 1.11 | 0.02 | 0.17 | -0.04 | 1.59 | 1.82 | 1.79 | 0.02 | 0.11 | -0.01 | 1.261 | 0.687 | 118.29 | 9.8 |
| 17.5 | 0.87 | 1.18 | 1.11 | -0.01 | 0.14 | 0.00 | 1.68 | 2.06 | 1.80 | 0.01 | 0.20 | -0.07 | 1.260 | 0.733 | 130.02 | 10.8 |
| 18.0 | 0.73 | 0.95 | 1.01 | 0.02 | 0.11 | 0.05 | 1.57 | 2.10 | 1.95 | 0.03 | 0.27 | 0.01 | 1.219 | 0.768 | 140.20 | 11.6 |
| 18.5 | 0.70 | 0.71 | 0.79 | -0.02 | 0.08 | 0.01 | 1.55 | 2.07 | 1.98 | 0.01 | 0.29 | 0.00 | 1.171 | 0.797 | 149.53 | 12.4 |
| 19.0 | 0.61 | 0.58 | 0.60 | 0.01 | -0.01 | 0.02 | 1.61 | 2.25 | 2.08 | 0.00 | 0.38 | -0.04 | 1.155 | 0.858 | 165.16 | 14.0 |
| 19.5 | 0.52 | 0.30 | 0.32 | 0.01 | -0.17 | 0.00 | 1.48 | 2.17 | 1.85 | -0.01 | 0.32 | 0.00 | 1.061 | 0.864 | 170.76 | 14.9 |
| 20.0 | 0.39 | -0.14 | 0.15 | 0.01 | -0.25 | 0.06 | 1.36 | 1.75 | 1.64 | 0.04 | 0.20 | 0.04 | 0.929 | 0.852 | 172.71 | 16.5 |
| 20.5 | 0.41 | -0.10 | 0.16 | -0.01 | -0.21 | 0.03 | 1.32 | 1.45 | 1.45 | 0.05 | 0.10 | 0.05 | 0.886 | 0.792 | 164.57 | 15.6 |
| 21.0 | 0.37 | 0.02 | 0.19 | -0.01 | -0.21 | 0.02 | 1.18 | 1.24 | 1.28 | 0.05 | 0.06 | 0.03 | 0.848 | 0.726 | 154.54 | 14.3 |
| 21.5 | 0.37 | 0.12 | 0.29 | -0.02 | -0.14 | -0.02 | 1.18 | 1.15 | 1.26 | 0.04 | 0.04 | 0.06 | 0.861 | 0.696 | 151.61 | 13.0 |
| 22.0 | 0.36 | 0.17 | 0.22 | -0.02 | -0.10 | -0.05 | 1.09 | 1.13 | 1.23 | 0.05 | 0.04 | 0.05 | 0.846 | 0.681 | 151.90 | 12.7 |
| 22.5 | 0.38 | 0.25 | 0.22 | -0.02 | -0.09 | -0.05 | 1.11 | 1.11 | 1.19 | 0.03 | 0.04 | 0.01 | 0.851 | 0.666 | 151.95 | 12.1 |
| 23.0 | 0.31 | 0.22 | 0.22 | -0.04 | -0.11 | -0.04 | 1.05 | 1.11 | 1.14 | 0.01 | 0.04 | -0.01 | 0.830 | 0.663 | 154.52 | 12.4 |
| 23.5 | 0.31 | 0.19 | 0.19 | -0.04 | -0.10 | -0.06 | 1.04 | 1.20 | 1.11 | 0.02 | 0.06 | -0.04 | 0.827 | 0.675 | 160.70 | 12.9 |
| 24.0 | 0.26 | 0.12 | 0.14 | -0.07 | -0.14 | -0.04 | 1.07 | 1.17 | 1.16 | -0.01 | 0.08 | -0.03 | 0.812 | 0.697 | 169.57 | 13.9 |
| 24.5 | 0.13 | -0.09 | 0.03 | 0.00 | -0.13 | 0.03 | 0.96 | 1.02 | 1.05 | -0.02 | 0.04 | -0.02 | 0.719 | 0.701 | 174.06 | 16.6 |
| 25.0 | 0.16 | -0.14 | -0.08 | -0.02 | -0.11 | 0.01 | 0.86 | 0.88 | 0.91 | -0.01 | 0.02 | -0.01 | 0.656 | 0.673 | 170.56 | 18.1 |

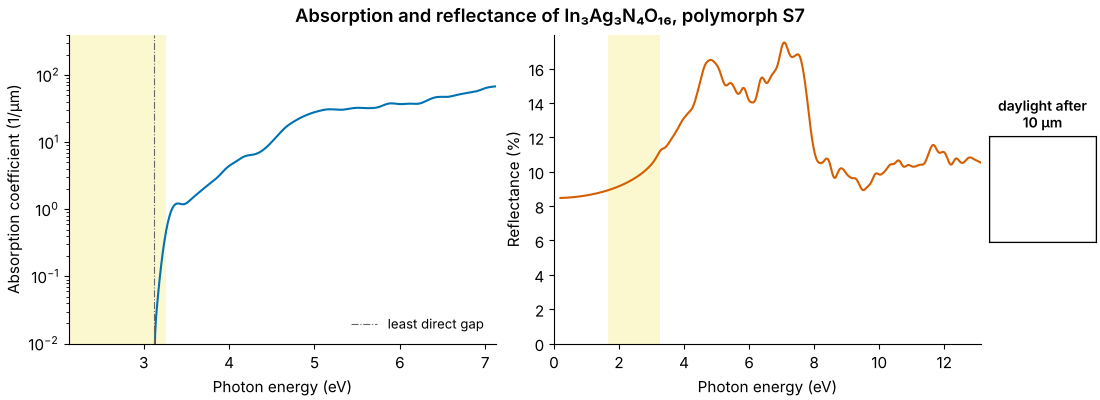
The absorption coefficient of the mean permittivity (left), and the reflectance face on as a mean over polarisations, smoothed by 0.05 eV (middle), moved up by 1.26 eV to HSE06's gap. Yellow marks the visible range. The square is the colour of daylight after 10 µm of the crystal, with no loss to reflection.

Daylight that has passed 10 µm of the crystal has the CIELAB coordinates L* 100, a* 0, b* 0, which is colourless. With no shift it has L* 20, a* 60, b* 34, which is dark red. Daylight and the eye are the CIE's standards, D65 and the observer of 1931. Excitons, which are left out, absorb below the gap, and so could colour it.

These are the most prominent peaks of the mean ε₂ between bands below 13 eV, after smoothing by 0.1 eV. The shares are those of the transitions within 0.25 eV of each, by the shells on which they start and end.

| Energy (eV) | ε₂ | Largest shares |
| --- | --- | --- |
| 7.06 | 3.34 | O p → O p 30%, O p → N p 22% and Ag d → O p 10% |

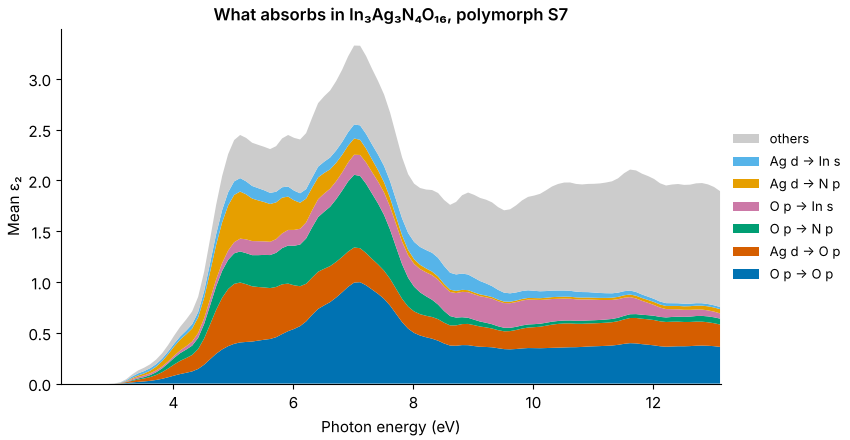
The mean ε₂, moved up by 1.26 eV to HSE06's gap, smoothed by 0.1 eV and split by the shells on which its transitions start and end. The shares are those at the coarser mesh's points, by the states' weights in the atoms' spheres.

#### Energy loss and films

A fast electron loses energy in proportion to −Im(1/ε), which peaks at a plasmon, where ε₁ passes through zero. A peak at which ε₁ stays far from zero comes from transitions between bands, and the main plasmon can lie above the range shown. Local fields, which are left out, move such peaks, and transitions above 30 eV count here only by their static part. The curve is highest near the end of its range, and isn't reliable there, since local fields can damp such a rise strongly and the calculated bands are running out.

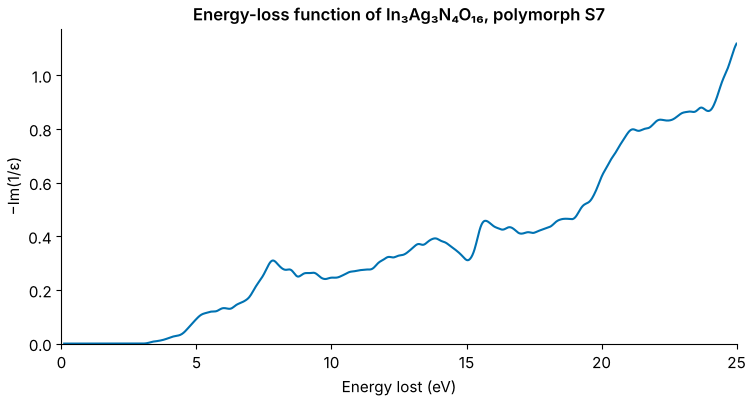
The loss function of the mean permittivity, as fast electrons would see it at small angles, moved up by 1.26 eV to HSE06's gap, smoothed by 0.1 eV.

A free-standing film of thickness d passes the share |(1 − r²) e^(iδ) / (1 − r² e^(2iδ))|² of the light, with r = (√ε − 1)/(√ε + 1) and δ = 2π √ε d/λ. The table gives it in %, for the mean permittivity.

| Wavelength (nm) | 50 nm | 200 nm | 1000 nm |
| --- | --- | --- | --- |
| 193 | 7.8 | 0.0 | 0.0 |
| 248 | 19.8 | 0.3 | 0.0 |
| 355 | 61.0 | 57.3 | 21.5 |
| 405 | 65.2 | 98.5 | 76.4 |
| 486 | 70.1 | 68.7 | 91.7 |
| 589 | 75.7 | 79.3 | 72.2 |
| 656 | 78.8 | 92.8 | 76.6 |
| 1064 | 89.9 | 77.8 | 70.9 |
| 1550 | 94.9 | 71.0 | 74.7 |
| 2500 | 97.9 | 79.5 | 71.3 |

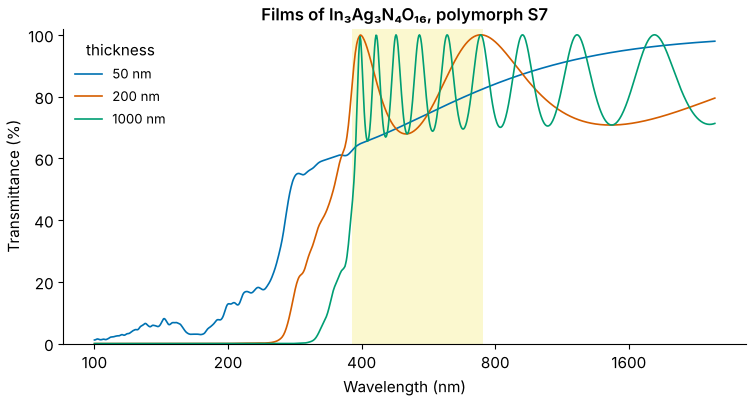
The transmittance of free-standing films of fine grains, with their interference fringes, moved up by 1.26 eV to HSE06's gap. Yellow marks the visible range.

#### Refractive index

Under the gap the principal indices are the roots of the tensor's eigenvalues, and the birefringence is the greatest less the least. The lattice's part, which lowers the index in the infrared, is left out.

| Wavelength (nm) | Least | Middle | Greatest | Mean | Birefringence |
| --- | --- | --- | --- | --- | --- |
| 486 | 1.701 | 1.975 | 2.035 | 1.904 | 0.335 |
| 589 | 1.681 | 1.939 | 1.996 | 1.872 | 0.316 |
| 656 | 1.674 | 1.926 | 1.982 | 1.861 | 0.309 |
| 1064 | 1.657 | 1.896 | 1.949 | 1.834 | 0.293 |
| 1550 | 1.651 | 1.887 | 1.939 | 1.826 | 0.288 |
| 2500 | 1.649 | 1.883 | 1.934 | 1.822 | 0.285 |
| 5000 | 1.647 | 1.880 | 1.932 | 1.820 | 0.284 |

The Abbe number is (n₅₈₉ − 1)/(n₄₈₆ − n₆₅₆) = 0.8722/0.04303 = 20. Infrared phonons and excitons, which are missing, would both lower it.

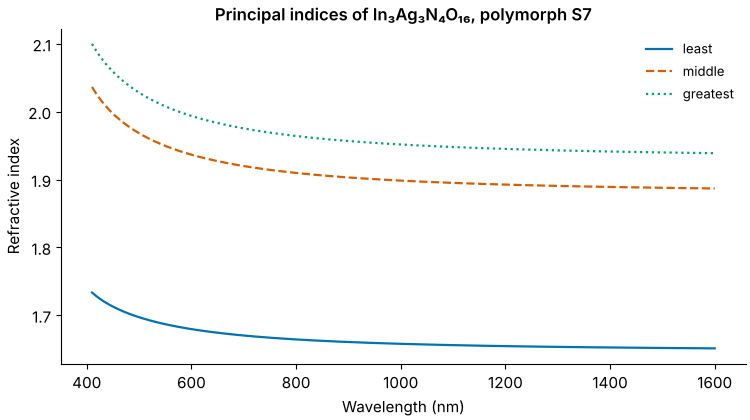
The three principal refractive indices where the crystal doesn't absorb by direct transitions, moved up by 1.26 eV to HSE06's gap. The lattice's part is left out.

Up to 2.34 eV the mean permittivity fits Sellmeier's form n² = 2.1885 + 1.1364 λ²/(λ² − 0.05170), with λ in µm, and misses by 9.2e-05 as a root mean square. From it come the group index, n − λ dn/dλ, and the dispersion of the group velocity, λ³/(2πc²) d²n/dλ². The lattice's part, which turns the dispersion negative in the infrared, is left out.

| Wavelength (nm) | Index | Group index | Dispersion (fs²/mm) |
| --- | --- | --- | --- |
| 589 | 1.877 | 2.002 | 472 |
| 656 | 1.866 | 1.960 | 384 |
| 1064 | 1.838 | 1.869 | 185 |
| 1550 | 1.830 | 1.844 | 118 |
| 2500 | 1.826 | 1.831 | 70 |

#### Excitons

The gap is indirect, so this is the exciton between the two band edges, and not the one that light makes directly. The band structure's run gave the edges' curvatures along x, y and z, as inverse masses in units of the free electron's: 0.152, 0.110, 0.236 for holes and 1.816, 2.614, 0.504 for electrons. Their means are 0.166 and 1.645, so the reduced mass is μ = 1/(0.166 + 1.645) = 0.552. With the electronic permittivity ε = 3.32, the hydrogen model binds an exciton by 13.606 eV × μ/ε² = 680 meV, at a radius of 0.529 Å × ε/μ = 3.2 Å. That radius is under 8 Å, the least at which the model is trusted here, so the number only says that the exciton is tightly bound.

#### As a solar absorber

A film of thickness d with a mirror behind it absorbs the share 1 − exp(−2αd) of each energy in the standard spectrum AM1.5G (ASTM G173, 1000 W/m²), which gives its short-circuit current J. Its dark current is taken as the emission of a perfect absorber with its gap of 3.0555 eV, without spin–orbit coupling, at 300 K: J₀ = 2πq (kT)³ (x² + 2x + 2) exp(−x)/(h³c²) = 1.82e-45 mA/cm², with q the electron's charge and x the gap over kT. So a weak edge lowers the current, and isn't allowed to raise the open-circuit voltage, V = kT ln(J/J₀ + 1)/q. The efficiency is the greatest power on the diode's curve, J × V × the fill factor, over the sunlight's. All the sunlight above the gap would give 1.6 mA/cm² and 4.0%, which is Shockley and Queisser's limit. Defects, reflection and transport are left out.

| Thickness (nm) | J (mA/cm²) | Share of the light above the gap (%) | V (V) | Fill factor | Efficiency (%) |
| --- | --- | --- | --- | --- | --- |
| 50 | 0.13 | 8 | 2.611 | 0.945 | 0.3 |
| 100 | 0.24 | 15 | 2.627 | 0.945 | 0.6 |
| 200 | 0.42 | 27 | 2.641 | 0.945 | 1.0 |
| 500 | 0.72 | 46 | 2.655 | 0.946 | 1.8 |
| 1000 | 0.92 | 58 | 2.661 | 0.946 | 2.3 |
| 2000 | 1.03 | 66 | 2.664 | 0.946 | 2.6 |
| 5000 | 1.12 | 71 | 2.666 | 0.946 | 2.8 |

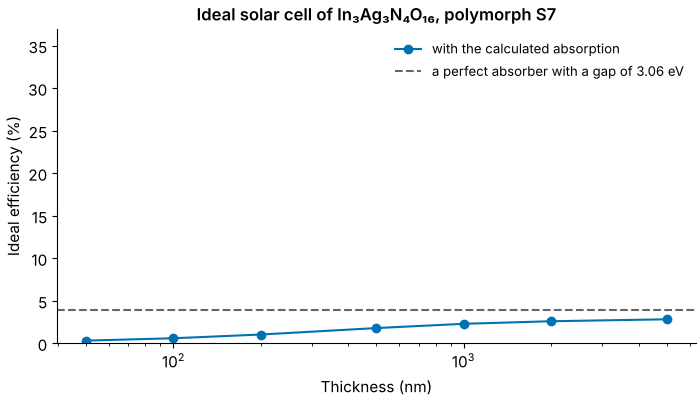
An ideal solar cell's efficiency against the film's thickness, with two passes of the light and a perfect absorber's dark current.

#### Error bars

Each value was found again from the coarser mesh's spectrum, and with the gap raised by its own error bar. Its error bar is the root of the sum of the two changes' squares. That covers the sampling of the Brillouin zone alone. The last column has each value with r²SCAN+rVV10's own gap, and so shows how much it hangs on the functional. Neither covers excitons, local fields or the lattice's motion.

|  | Finer mesh | Coarser mesh | Gap raised by its error bar | ± | With no shift |
| --- | --- | --- | --- | --- | --- |
| Mean electronic permittivity after the shift | 3.325 | 3.321 | 3.324 | 0.004 | 3.741 |
| Least principal permittivity | 2.713 | 2.712 | 2.712 | 0.001 | 2.972 |
| Greatest principal permittivity | 3.728 | 3.712 | 3.727 | 0.017 | 4.250 |
| Mean index at 589 nm | 1.8722 | 1.8707 | 1.8717 | 0.0015 | – |
| Birefringence at 589 nm without local fields | 0.3155 | 0.3101 | 0.3153 | 0.0055 | – |
| Abbe number | 20.3 | 20.4 | 20.3 | 0.2 | – |
| Energy at which absorption first reaches 1 per µm (eV) | 3.329 | 3.466 | 3.334 | 0.136 | 2.335 |
| Absorption 0.5 eV above the least direct gap (1/µm) | 1.68 | 2.83 | 1.68 | 1.15 | 1.07 |
| Absorption 1 eV above the least direct gap (1/µm) | 5.60 | 5.02 | 5.61 | 0.58 | 3.81 |
| Ideal solar efficiency of a 500 nm film (%) | 1.80 | 1.30 | 1.79 | 0.51 | 14.56 |
| Ideal solar efficiency of a 2 µm film (%) | 2.60 | 1.67 | 2.59 | 0.93 | 20.48 |
| Solar limit of a perfect absorber with the same gap (%) | 3.97 | 3.97 | 3.93 | 0.05 | 27.26 |
| Reflectance at 589 nm (%) | 9.24 | 9.22 | 9.23 | 0.02 | 12.09 |

The error bar of HSE06's gaps is the 0.0042 eV between its two meshes, and covers the mesh alone.

#### Limits

The least gap is 0.07 eV under the least direct one, and absorption between the two, which needs a phonon, is left out.

The shift rests on HSE06. Another hybrid can give another gap, which the error bars don't cover.

The exciton's radius is too small for the hydrogen model, so its binding is only a rough size.

Local fields differ between the axes, so they can change the birefringence by far more than its error bar here. A self-consistent response to a field includes them, and this spectrum doesn't.

Gaussians at a few k-points give the absorption just above the edge as separate bumps, and what they spill under the least direct gap is cut from ε₂ but kept in ε₁. So the onset and any thin film's efficiency are rough.



Further known sources of error: the limited number of empty bands.

## Carrier masses of In3Ag3N4O16 (S7)

The bands are VASP's, in r²SCAN, with a Hubbard U where the polymorph has one.

The values are those of state S7, which stands for the polymorph.

### The bands

The cell, in Å, is the one relaxed in r²SCAN+rVV10, with 52 atoms. Tensors below are in its Cartesian frame, directions in square brackets are the nearest short multiples of its vectors, within 8°, and k-points are fractions of its reciprocal vectors.

```
    6.7929     0.0127     0.0149
    1.8015     9.2526     0.0284
    1.6099     0.8212    10.2503
```

The density was found in r²SCAN without spin–orbit coupling, in VASP, with plane waves to 500 eV on a 4×3×3 mesh. rVV10, which serves the forces, is left out.

VASP printed these iterations, with the energy, its change and the residuals:

```
       N       E                     dE             d eps       ncg     rms          rms(c)
DAV:   1    -0.552035330812E+03   -0.55204E+03   -0.97662E+00 15220   0.222E+01    0.362E+00
DAV:   2    -0.552024796930E+03    0.10534E-01   -0.11970E+00 19532   0.940E+00    0.301E+00
DAV:   3    -0.552038418529E+03   -0.13622E-01   -0.26146E-01 19676   0.347E+00    0.223E+00
DAV:   4    -0.552045819787E+03   -0.74013E-02   -0.59025E-02 18732   0.235E+00    0.589E-01
DAV:   5    -0.552043769821E+03    0.20500E-02   -0.15798E-02 18100   0.108E+00    0.258E-01
DAV:   6    -0.552044138298E+03   -0.36848E-03   -0.60382E-03 18060   0.491E-01    0.102E-01
DAV:   7    -0.552044251129E+03   -0.11283E-03   -0.13617E-03 13620   0.301E-01    0.590E-02
DAV:   8    -0.552044264460E+03   -0.13331E-04   -0.24681E-04  8404   0.191E-01    0.234E-02
DAV:   9    -0.552044282775E+03   -0.18315E-04   -0.11327E-04  8068   0.129E-01    0.590E-03
DAV:  10    -0.552044288610E+03   -0.58351E-05   -0.53844E-05  7828   0.129E-01
   1 F= -.55204429E+03 E0= -.55204429E+03  d E =-.129780E-25
```

Transport needs the bands' slopes within a few kT of each edge, which a uniform mesh smooths over where a valley is narrow. So the levels were found on a 6×6×4 mesh, and its spacing was then halved, up to three times, wherever a band bends sharply near an edge. That gave 147 distinct k-points, 76 of them on the uniform mesh. 21 valence and 6 conduction bands come within 1.2 eV of the edges, and BoltzTraP2 fitted each by a Fourier series that reaches 102 Å in real space. The density, the levels and the fit took 16354 s on 16 CPUs (AMD EPYC).

These are the levels in eV that VASP returned at those k-points, beginning with the nearest to either edge. V1 is the highest valence level and C1 the lowest conduction level.

| k | V3 | V2 | V1 | C1 | C2 | C3 |
| --- | --- | --- | --- | --- | --- | --- |
| (0, 0, 0) | 2.7367 | 2.8339 | 2.9189 | 4.8191 | 5.4479 | 5.5464 |
| (0.5, 0.5, 0.5) | 2.7465 | 2.9113 | 2.9926 | 5.3680 | 5.4558 | 5.4886 |
| (0.5, 0.333, 0.5) | 2.7683 | 2.9037 | 2.9913 | 5.2941 | 5.4321 | 5.5265 |
| (0.5, 0.167, 0.5) | 2.7697 | 2.9042 | 2.9864 | 5.2233 | 5.3257 | 5.5906 |
| (0, 0, 0.125) | 2.7473 | 2.8456 | 2.9200 | 4.8291 | 5.4495 | 5.5428 |
| (0.5, 0, 0.5) | 2.7473 | 2.9120 | 2.9828 | 5.2230 | 5.2466 | 5.6148 |
| (0.333, 0.333, 0.5) | 2.7552 | 2.9015 | 2.9815 | 5.3165 | 5.4698 | 5.4869 |
| (0.333, 0.5, 0.5) | 2.7559 | 2.9062 | 2.9798 | 5.3573 | 5.4553 | 5.5062 |
| (0.333, 0.167, 0.5) | 2.7635 | 2.9010 | 2.9777 | 5.1765 | 5.4153 | 5.5497 |
| (0.5, 0.333, −0.25) | 2.7834 | 2.9014 | 2.9772 | 5.2845 | 5.4602 | 5.5219 |
| (0.5, 0.5, 0.25) | 2.7855 | 2.8960 | 2.9769 | 5.3830 | 5.4702 | 5.5018 |
| (0.333, 0.333, −0.25) | 2.7859 | 2.8960 | 2.9758 | 5.3009 | 5.4726 | 5.5002 |
| (0.333, −0.333, 0.5) | 2.7816 | 2.8998 | 2.9757 | 5.2970 | 5.3516 | 5.5906 |
| (0.333, 0.5, −0.25) | 2.7869 | 2.8898 | 2.9745 | 5.3900 | 5.4509 | 5.5236 |
| (0.333, 0, 0.5) | 2.7473 | 2.9096 | 2.9721 | 5.1291 | 5.3300 | 5.6034 |
| (0.333, −0.167, 0.5) | 2.7671 | 2.9046 | 2.9715 | 5.2094 | 5.2821 | 5.6242 |
| (0.5, 0.333, 0.25) | 2.7779 | 2.8796 | 2.9678 | 5.3618 | 5.4288 | 5.5445 |
| (0.5, 0.167, −0.25) | 2.7481 | 2.9056 | 2.9656 | 5.2069 | 5.3859 | 5.5542 |
| (0.083, 0, −0.125) | 2.7512 | 2.8527 | 2.9191 | 4.8493 | 5.4578 | 5.5327 |
| (0.333, 0.167, −0.25) | 2.7621 | 2.9019 | 2.9624 | 5.1383 | 5.4558 | 5.5249 |
| (0.25, 0.083, 0.5) | 2.7549 | 2.9040 | 2.9622 | 5.0804 | 5.4124 | 5.5608 |
| (0, 0.083, 0) | 2.7469 | 2.8347 | 2.9201 | 4.8504 | 5.4453 | 5.5450 |
| (0.333, 0.5, 0.25) | 2.7836 | 2.8928 | 2.9614 | 5.3655 | 5.4688 | 5.5278 |
| (0.333, −0.333, −0.25) | 2.7852 | 2.8760 | 2.9603 | 5.3372 | 5.3736 | 5.5760 |
| (0.25, 0, 0.5) | 2.7479 | 2.9073 | 2.9596 | 5.0617 | 5.3741 | 5.5894 |
| (0.333, −0.333, 0.25) | 2.7777 | 2.9009 | 2.9589 | 5.2975 | 5.3879 | 5.5700 |
| (0, 0, 0.25) | 2.7525 | 2.8731 | 2.9223 | 4.8534 | 5.4537 | 5.5339 |
| (0.333, 0.333, 0.25) | 2.7645 | 2.8769 | 2.9580 | 5.3738 | 5.4727 | 5.5108 |
| (0.5, 0.167, 0.25) | 2.7811 | 2.8674 | 2.9580 | 5.2979 | 5.3373 | 5.5806 |
| (0.25, 0.083, −0.375) | 2.7505 | 2.9092 | 2.9573 | 5.0449 | 5.4323 | 5.5464 |
| (0.083, 0, 0) | 2.7430 | 2.8360 | 2.9187 | 4.8548 | 5.4458 | 5.5447 |
| (0.167, 0.333, −0.25) | 2.7802 | 2.8866 | 2.9561 | 5.2882 | 5.4289 | 5.5004 |
| (0.5, 0, 0.25) | 2.7511 | 2.8920 | 2.9556 | 5.2201 | 5.3226 | 5.5717 |
| (0.5, 0.5, 0) | 2.8231 | 2.8788 | 2.9545 | 5.4088 | 5.4693 | 5.5405 |
| (0, 0.083, 0.125) | 2.7396 | 2.8431 | 2.9187 | 4.8576 | 5.4545 | 5.5354 |
| (0.167, 0.5, −0.25) | 2.7843 | 2.8772 | 2.9543 | 5.3689 | 5.4069 | 5.5945 |
| (0.333, 0.167, 0.25) | 2.7683 | 2.8606 | 2.9525 | 5.2596 | 5.4094 | 5.5686 |
| (0.25, 0, −0.375) | 2.7407 | 2.9083 | 2.9520 | 5.0277 | 5.3984 | 5.5721 |
| (0.333, −0.167, 0.25) | 2.7444 | 2.9002 | 2.9516 | 5.2654 | 5.2874 | 5.5871 |
| (0.333, 0.5, 0) | 2.8118 | 2.8767 | 2.9513 | 5.4026 | 5.4673 | 5.5486 |
| (0, 0.083, −0.125) | 2.7592 | 2.8496 | 2.9235 | 4.8621 | 5.4384 | 5.5472 |
| (0.333, 0, 0.25) | 2.7617 | 2.8782 | 2.9491 | 5.2093 | 5.3272 | 5.5893 |
| (0.167, 0.333, 0.5) | 2.7547 | 2.8966 | 2.9490 | 5.3026 | 5.4193 | 5.5050 |
| (0.333, 0.333, 0) | 2.8128 | 2.8636 | 2.9485 | 5.3648 | 5.4827 | 5.5221 |
| (0.167, 0.167, 0.5) | 2.7545 | 2.8999 | 2.9481 | 5.0814 | 5.4653 | 5.5042 |
| (0.083, 0, −0.25) | 2.7503 | 2.8826 | 2.9213 | 4.8647 | 5.4642 | 5.5238 |
| (0.5, 0.333, 0) | 2.8065 | 2.8766 | 2.9470 | 5.3560 | 5.4649 | 5.5149 |
| (0.333, 0, −0.25) | 2.7362 | 2.8972 | 2.9465 | 5.0939 | 5.3964 | 5.5565 |
| (0.333, −0.167, −0.25) | 2.7731 | 2.8760 | 2.9465 | 5.1925 | 5.3586 | 5.5721 |
| (0.167, 0.083, 0.5) | 2.7531 | 2.9036 | 2.9464 | 5.0093 | 5.4447 | 5.5360 |
| (0.167, 0.5, 0.5) | 2.7747 | 2.8951 | 2.9460 | 5.3449 | 5.3931 | 5.5883 |
| (0.167, 0.5, 0) | 2.7942 | 2.8627 | 2.9447 | 5.3879 | 5.4221 | 5.5629 |
| (0.167, 0, 0.5) | 2.7488 | 2.9061 | 2.9443 | 4.9834 | 5.4136 | 5.5670 |
| (0.25, 0.083, −0.25) | 2.7519 | 2.8989 | 2.9442 | 5.0282 | 5.4545 | 5.5297 |
| (0.167, 0, 0.375) | 2.7556 | 2.8905 | 2.9435 | 5.0079 | 5.4031 | 5.5768 |
| (0.167, 0.167, −0.25) | 2.7682 | 2.8927 | 2.9432 | 5.0308 | 5.4666 | 5.5067 |
| (0.167, −0.083, 0.375) | 2.7529 | 2.8956 | 2.9430 | 5.0305 | 5.3708 | 5.5989 |
| (0.167, 0.333, 0) | 2.7970 | 2.8530 | 2.9425 | 5.3114 | 5.4453 | 5.5192 |
| (0.167, −0.083, 0.5) | 2.7465 | 2.9055 | 2.9425 | 5.0057 | 5.3806 | 5.5927 |
| (0.167, −0.333, 0.5) | 2.7860 | 2.8922 | 2.9422 | 5.2523 | 5.3262 | 5.6436 |
| (0.167, 0.083, −0.375) | 2.7524 | 2.9085 | 2.9416 | 4.9773 | 5.4588 | 5.5243 |
| (0, 0.5, 0) | 2.7865 | 2.8497 | 2.9415 | 5.3528 | 5.4010 | 5.5697 |
| (0.167, −0.167, 0.5) | 2.7572 | 2.9014 | 2.9413 | 5.0687 | 5.3520 | 5.6133 |
| (0.333, −0.333, 0) | 2.7873 | 2.8803 | 2.9384 | 5.3516 | 5.4120 | 5.5223 |
| (0.167, −0.333, −0.25) | 2.7835 | 2.8676 | 2.9380 | 5.2430 | 5.3770 | 5.5804 |
| (0.167, 0.5, 0.25) | 2.7845 | 2.8827 | 2.9375 | 5.3608 | 5.4027 | 5.5814 |
| (0.167, 0.333, 0.25) | 2.7655 | 2.8676 | 2.9372 | 5.3246 | 5.4359 | 5.5145 |
| (0.25, 0, −0.25) | 2.7377 | 2.8959 | 2.9364 | 5.0129 | 5.4285 | 5.5466 |
| (0.167, 0, −0.375) | 2.7440 | 2.9079 | 2.9361 | 4.9513 | 5.4330 | 5.5504 |
| (0.167, −0.333, 0.25) | 2.7738 | 2.8921 | 2.9356 | 5.2789 | 5.3345 | 5.6039 |
| (0.167, −0.167, 0.25) | 2.7552 | 2.8851 | 2.9352 | 5.1020 | 5.3521 | 5.5979 |
| (0.167, 0.167, 0.25) | 2.7453 | 2.8580 | 2.9351 | 5.1031 | 5.4527 | 5.5292 |
| (0, 0.333, 0) | 2.7822 | 2.8456 | 2.9349 | 5.2086 | 5.4134 | 5.5475 |
| (0, 0.333, −0.25) | 2.7734 | 2.8816 | 2.9349 | 5.2195 | 5.3764 | 5.5833 |
| (0.167, 0, 0.25) | 2.7584 | 2.8666 | 2.9347 | 5.0094 | 5.4042 | 5.5754 |
| (0, 0, 0.375) | 2.7508 | 2.8994 | 2.9224 | 4.8776 | 5.4582 | 5.5247 |
| (0.167, 0.083, −0.25) | 2.7575 | 2.8935 | 2.9342 | 4.9529 | 5.4686 | 5.5173 |
| (0.083, 0.083, −0.125) | 2.7641 | 2.8555 | 2.9247 | 4.8787 | 5.4533 | 5.5331 |
| (0.083, 0, 0.125) | 2.7455 | 2.8431 | 2.9219 | 4.8788 | 5.4361 | 5.5529 |
| (0.167, −0.083, −0.375) | 2.7416 | 2.9025 | 2.9331 | 4.9763 | 5.4028 | 5.5728 |
| (0.083, 0.25, 0) | 2.7827 | 2.8423 | 2.9329 | 5.0977 | 5.4383 | 5.5317 |
| (0.333, 0.167, 0) | 2.7832 | 2.8581 | 2.9328 | 5.2159 | 5.4553 | 5.5121 |
| (0, 0.083, 0.25) | 2.7445 | 2.8679 | 2.9194 | 4.8793 | 5.4606 | 5.5245 |
| (0, 0.5, 0.25) | 2.7835 | 2.8725 | 2.9326 | 5.3439 | 5.3720 | 5.6095 |
| (0.167, −0.333, 0) | 2.7773 | 2.8621 | 2.9324 | 5.2706 | 5.3943 | 5.5428 |
| (0.083, −0.083, 0.375) | 2.7536 | 2.8959 | 2.9319 | 4.9491 | 5.4079 | 5.5687 |
| (0.083, −0.083, −0.125) | 2.7418 | 2.8503 | 2.9162 | 4.8805 | 5.4538 | 5.5306 |
| (0.083, 0, 0.375) | 2.7535 | 2.8922 | 2.9314 | 4.9219 | 5.4356 | 5.5479 |
| (0.25, 0.083, −0.125) | 2.7606 | 2.8753 | 2.9303 | 5.0403 | 5.4624 | 5.5193 |
| (0.083, 0.083, 0.375) | 2.7506 | 2.8875 | 2.9302 | 4.9472 | 5.4563 | 5.5244 |
| (0.083, 0.083, 0.5) | 2.7505 | 2.9063 | 2.9300 | 4.9429 | 5.4614 | 5.5159 |
| (0.083, 0.083, 0) | 2.7563 | 2.8357 | 2.9218 | 4.8820 | 5.4493 | 5.5413 |
| (0.167, 0.167, 0) | 2.7809 | 2.8415 | 2.9298 | 5.0478 | 5.4550 | 5.5267 |
| (0, 0.167, −0.25) | 2.7635 | 2.8815 | 2.9297 | 4.9707 | 5.4146 | 5.5507 |
| (0.25, 0.083, 0.125) | 2.7633 | 2.8438 | 2.9295 | 5.1243 | 5.4193 | 5.5510 |
| (0, 0.25, 0) | 2.7752 | 2.8413 | 2.9290 | 5.0677 | 5.4259 | 5.5418 |
| (0.083, 0, 0.5) | 2.7492 | 2.9081 | 2.9289 | 4.9151 | 5.4451 | 5.5374 |
| (0.5, 0.167, 0) | 2.7649 | 2.8758 | 2.9285 | 5.2895 | 5.4075 | 5.5046 |
| (0, 0.167, −0.125) | 2.7686 | 2.8545 | 2.9282 | 4.9505 | 5.4236 | 5.5502 |
| (0.083, 0.25, 0.125) | 2.7684 | 2.8443 | 2.9276 | 5.1099 | 5.4453 | 5.5244 |
| (0.083, −0.083, 0.5) | 2.7469 | 2.9071 | 2.9275 | 4.9397 | 5.4173 | 5.5597 |
| (0.083, 0, 0.25) | 2.7544 | 2.8672 | 2.9274 | 4.9070 | 5.4324 | 5.5540 |
| (0.083, 0.083, −0.25) | 2.7594 | 2.8858 | 2.9274 | 4.8951 | 5.4587 | 5.5228 |
| (0.083, 0.083, −0.375) | 2.7531 | 2.9077 | 2.9272 | 4.9214 | 5.4625 | 5.5154 |
| (0.167, 0.083, −0.125) | 2.7654 | 2.8649 | 2.9272 | 4.9491 | 5.4637 | 5.5222 |
| (0.083, 0.167, 0) | 2.7716 | 2.8378 | 2.9269 | 4.9675 | 5.4469 | 5.5357 |
| (0.25, 0, 0.125) | 2.7604 | 2.8521 | 2.9267 | 5.1079 | 5.3915 | 5.5575 |
| (0.167, 0, −0.25) | 2.7451 | 2.8912 | 2.9264 | 4.9279 | 5.4537 | 5.5321 |
| (0, 0.083, −0.25) | 2.7590 | 2.8779 | 2.9260 | 4.8859 | 5.4362 | 5.5428 |
| (0.083, 0.083, 0.25) | 2.7468 | 2.8618 | 2.9260 | 4.9311 | 5.4512 | 5.5355 |
| (0.083, −0.167, 0.125) | 2.7622 | 2.8566 | 2.9260 | 4.9969 | 5.4020 | 5.5649 |
| (0.167, 0.083, 0.125) | 2.7508 | 2.8406 | 2.9259 | 5.0053 | 5.4371 | 5.5493 |
| (0, 0.083, −0.375) | 2.7533 | 2.9019 | 2.9244 | 4.9076 | 5.4395 | 5.5352 |
| (0, 0, 0.5) | 2.7492 | 2.9133 | 2.9186 | 4.8876 | 5.4604 | 5.5208 |
| (0.167, 0, 0.125) | 2.7528 | 2.8452 | 2.9243 | 4.9841 | 5.4172 | 5.5594 |
| (0.083, 0.167, 0.125) | 2.7525 | 2.8406 | 2.9242 | 4.9853 | 5.4529 | 5.5307 |
| (0.25, 0.083, 0) | 2.7676 | 2.8498 | 2.9239 | 5.0795 | 5.4441 | 5.5264 |
| (0, 0.333, 0.25) | 2.7769 | 2.8618 | 2.9237 | 5.2062 | 5.3998 | 5.5550 |
| (0, 0.167, 0) | 2.7630 | 2.8372 | 2.9236 | 4.9387 | 5.4375 | 5.5423 |
| (0.167, −0.167, −0.25) | 2.7568 | 2.8755 | 2.9236 | 5.0318 | 5.4065 | 5.5570 |
| (0, 0.25, 0.125) | 2.7675 | 2.8438 | 2.9236 | 5.0674 | 5.4353 | 5.5309 |
| (0.083, −0.083, 0) | 2.7442 | 2.8381 | 2.9182 | 4.8886 | 5.4373 | 5.5453 |
| (0.083, −0.083, 0.125) | 2.7555 | 2.8489 | 2.9233 | 4.9127 | 5.4196 | 5.5598 |
| (0.167, 0.083, 0) | 2.7652 | 2.8407 | 2.9231 | 4.9701 | 5.4497 | 5.5346 |
| (0.083, 0, −0.375) | 2.7477 | 2.9070 | 2.9225 | 4.8916 | 5.4576 | 5.5269 |
| (0.167, −0.083, −0.25) | 2.7397 | 2.8846 | 2.9225 | 4.9571 | 5.4305 | 5.5455 |
| (0, 0.5, 0.5) | 2.7889 | 2.8874 | 2.9222 | 5.3333 | 5.3528 | 5.6519 |
| (0.083, 0.083, 0.125) | 2.7401 | 2.8403 | 2.9222 | 4.9037 | 5.4484 | 5.5426 |
| (0.25, 0, −0.125) | 2.7444 | 2.8740 | 2.9217 | 5.0264 | 5.4450 | 5.5260 |
| (0, 0.333, 0.5) | 2.7739 | 2.8933 | 2.9213 | 5.2163 | 5.3664 | 5.5846 |
| (0.083, −0.167, 0) | 2.7576 | 2.8418 | 2.9206 | 4.9750 | 5.4254 | 5.5443 |
| (0, 0.083, 0.375) | 2.7461 | 2.8949 | 2.9201 | 4.9027 | 5.4573 | 5.5217 |
| (0.083, −0.083, −0.375) | 2.7425 | 2.9017 | 2.9200 | 4.9164 | 5.4348 | 5.5444 |
| (0, 0.167, 0.125) | 2.7507 | 2.8423 | 2.9198 | 4.9423 | 5.4499 | 5.5295 |
| (0.083, −0.083, −0.25) | 2.7420 | 2.8770 | 2.9174 | 4.8922 | 5.4527 | 5.5299 |
| (0.333, −0.167, 0) | 2.7539 | 2.8758 | 2.9197 | 5.2533 | 5.3741 | 5.5197 |
| (0.167, 0, −0.125) | 2.7505 | 2.8634 | 2.9196 | 4.9259 | 5.4574 | 5.5269 |
| (0, 0.167, 0.5) | 2.7486 | 2.9063 | 2.9195 | 4.9898 | 5.4204 | 5.5408 |
| (0, 0.083, 0.5) | 2.7481 | 2.9114 | 2.9188 | 4.9144 | 5.4477 | 5.5271 |
| (0, 0.167, 0.25) | 2.7457 | 2.8633 | 2.9185 | 4.9587 | 5.4491 | 5.5249 |
| (0.167, −0.167, 0) | 2.7547 | 2.8526 | 2.9184 | 5.0617 | 5.4095 | 5.5404 |
| (0.167, 0, 0) | 2.7511 | 2.8430 | 2.9182 | 4.9485 | 5.4386 | 5.5398 |
| (0.25, 0, 0) | 2.7533 | 2.8541 | 2.9176 | 5.0654 | 5.4246 | 5.5317 |
| (0.333, 0, 0) | 2.7514 | 2.8657 | 2.9171 | 5.1695 | 5.4037 | 5.5219 |
| (0.5, 0, 0) | 2.7483 | 2.8770 | 2.9166 | 5.2737 | 5.3616 | 5.5110 |
| (0.167, −0.083, 0) | 2.7473 | 2.8472 | 2.9164 | 4.9825 | 5.4242 | 5.5413 |
| (0.167, −0.083, −0.125) | 2.7407 | 2.8609 | 2.9158 | 4.9587 | 5.4438 | 5.5291 |

BoltzTraP2 returned 2.9928 eV for the valence band's top and 4.8191 eV for the conduction band's bottom. Their difference is a gap of 1.826 eV, against 1.794 eV in the run that relaxed the cell, which had rVV10 and other settings. A semilocal gap is too narrow, and a hybrid functional widens it by mixing in exact exchange. In separate runs in our DFT code, the dielectric-dependent hybrid of r²SCAN made this state's gap 2.557 eV wider than r²SCAN did, so for transport the two sides were moved that much further apart. That matters only for carriers that heat excites across it, and leaves the masses as they are.

A series can swing between its points, so 40 further k-points beside the edges were calculated and kept out of the fit:

| k | V1 calculated | V1 fitted | C1 calculated | C1 fitted |
| --- | --- | --- | --- | --- |
| (−0.005, 0.007, 0.018) | 2.9189 | 2.9189 | 4.8195 | 4.8195 |
| (0.026, −0.019, 0.013) | 2.9189 | 2.9189 | 4.8253 | 4.8253 |
| (0.016, 0.047, −0.048) | 2.9201 | 2.9201 | 4.8310 | 4.8311 |
| (0.068, −0.038, −0.088) | 2.9174 | 2.9175 | 4.8462 | 4.8462 |
| (−0.005, 0.007, 0.268) | 2.9220 | 2.9221 | 4.8561 | 4.8560 |
| (0.026, −0.019, 0.263) | 2.9245 | 2.9245 | 4.8685 | 4.8685 |
| (0.016, 0.047, 0.202) | 2.9206 | 2.9205 | 4.8561 | 4.8561 |
| (0.068, −0.038, 0.162) | 2.9236 | 2.9236 | 4.8814 | 4.8814 |
| (−0.005, 0.007, −0.482) | 2.9192 | 2.9189 | 4.8879 | 4.8879 |
| (0.026, −0.019, −0.487) | 2.9195 | 2.9195 | 4.8910 | 4.8910 |
| (0.016, 0.047, 0.452) | 2.9212 | 2.9203 | 4.8967 | 4.8967 |
| (0.068, −0.038, 0.412) | 2.9295 | 2.9293 | 4.9169 | 4.9171 |
| (−0.005, 0.174, 0.018) | 2.9232 | 2.9231 | 4.9482 | 4.9482 |
| (0.026, 0.148, 0.013) | 2.9232 | 2.9231 | 4.9166 | 4.9163 |
| (0.016, 0.214, −0.048) | 2.9292 | 2.9292 | 5.0111 | 5.0110 |
| (0.068, 0.129, −0.088) | 2.9267 | 2.9267 | 4.9101 | 4.9107 |
| (0.162, 0.007, −0.232) | 2.9254 | 2.9254 | 4.9214 | 4.9214 |
| (0.193, −0.019, −0.237) | 2.9267 | 2.9268 | 4.9552 | 4.9552 |
| (0.183, 0.047, −0.298) | 2.9360 | 2.9360 | 4.9570 | 4.9572 |
| (0.235, −0.038, −0.338) | 2.9434 | 2.9434 | 5.0137 | 5.0139 |
| (0.329, 0.341, −0.482) | 2.9817 | 2.9818 | 5.3201 | 5.3185 |
| (0.359, 0.315, −0.487) | 2.9851 | 2.9852 | 5.2941 | 5.2964 |
| (0.349, 0.381, 0.452) | 2.9807 | 2.9806 | 5.3566 | 5.3502 |
| (0.401, 0.295, 0.412) | 2.9818 | 2.9817 | 5.3027 | 5.3090 |
| (0.495, 0.007, −0.482) | 2.9827 | 2.9827 | 5.2198 | 5.2219 |
| (−0.474, −0.019, −0.487) | 2.9825 | 2.9826 | 5.2144 | 5.2190 |
| (−0.484, 0.047, 0.452) | 2.9815 | 2.9817 | 5.2265 | 5.2217 |
| (−0.432, −0.038, 0.412) | 2.9785 | 2.9789 | 5.1662 | 5.1724 |
| (0.495, 0.174, −0.482) | 2.9871 | 2.9870 | 5.2191 | 5.2190 |
| (−0.474, 0.148, −0.487) | 2.9852 | 2.9851 | 5.2248 | 5.2245 |
| (−0.484, 0.214, 0.452) | 2.9852 | 2.9855 | 5.2532 | 5.2524 |
| (−0.432, 0.129, 0.412) | 2.9769 | 2.9776 | 5.2376 | 5.2271 |
| (0.495, 0.341, −0.482) | 2.9920 | 2.9919 | 5.2952 | 5.2948 |
| (−0.474, 0.315, −0.487) | 2.9904 | 2.9903 | 5.2804 | 5.2799 |
| (−0.484, 0.381, 0.452) | 2.9900 | 2.9901 | 5.3281 | 5.3323 |
| (−0.432, 0.295, 0.412) | 2.9823 | 2.9830 | 5.2978 | 5.3002 |
| (0.495, −0.493, −0.482) | 2.9925 | 2.9925 | 5.3680 | 5.3679 |
| (−0.474, 0.481, −0.487) | 2.9922 | 2.9921 | 5.3634 | 5.3640 |
| (−0.484, −0.453, 0.452) | 2.9926 | 2.9926 | 5.3569 | 5.3569 |
| (−0.432, 0.462, 0.412) | 2.9885 | 2.9891 | 5.3639 | 5.3640 |

Over all the bands, weighted by how near each level is to its edge, the root mean square miss is 0.7 meV. The series doesn't overshoot the calculated edges.

### Valleys and band edges

A valley is a minimum of a band's distance from the gap. Minima with a barrier of under 15 meV between them count as one valley, which is placed at a point of symmetry if it holds one, and its depth is that of its lowest point. These lie within 0.3 eV of their edge. Copies are those that symmetry makes, less any that are joined in that way, and more copies or bands hold more carriers at the same energy.

| Carriers | k | Depth (eV) | Copies | Bands |
| --- | --- | --- | --- | --- |
| holes | (0.5, 0.5, 0.5) | 0.000 | 1 | 1 |
| holes | (0, 0, 0.5) | 0.080 | 1 | 1 |
| holes | (0.5, 0.5, 0) | 0.170 | 1 | 1 |
| holes | (0.5, 0.5, 0) | 0.270 | 1 | 1 |
| electrons | (0, 0, 0) | 0.000 | 1 | 1 |

The highest valence band is 0.08 eV wide among the calculated points, and the lowest conduction band 0.59 eV.

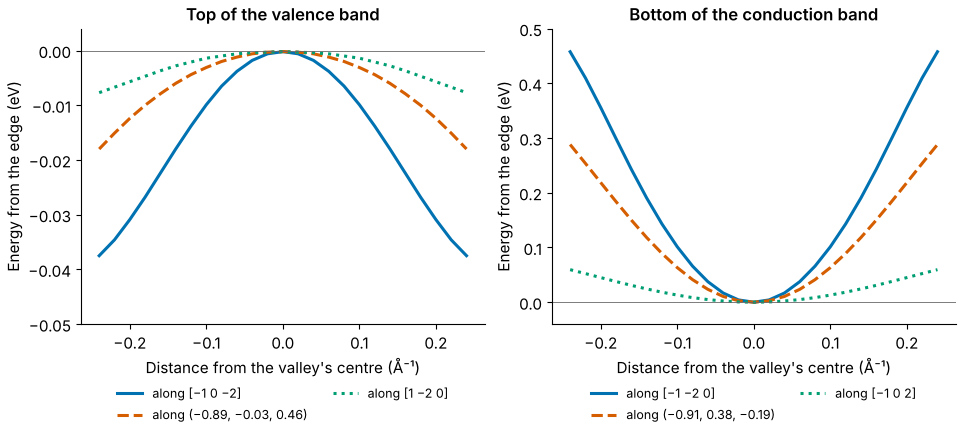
The interpolated bands of In3Ag3N4O16 (S7) near each edge, in r²SCAN, along the three principal axes of that side's conductivity. Thick lines are the band at the edge, and thin ones any of the next three that come into view. The two panels have their own scales.

The band at the holes' edge, in eV from that edge, through k = (0.5, 0.5, 0.5):

| Distance (Å⁻¹) | Along [−1 0 −2] | Along (−0.89, −0.03, 0.46) | Along [1 −2 0] |
| --- | --- | --- | --- |
| −0.24 | −0.0375 | −0.0180 | −0.0077 |
| −0.22 | −0.0346 | −0.0151 | −0.0067 |
| −0.20 | −0.0309 | −0.0124 | −0.0057 |
| −0.18 | −0.0268 | −0.0100 | −0.0047 |
| −0.16 | −0.0224 | −0.0079 | −0.0037 |
| −0.14 | −0.0180 | −0.0060 | −0.0028 |
| −0.12 | −0.0138 | −0.0044 | −0.0021 |
| −0.10 | −0.0099 | −0.0031 | −0.0014 |
| −0.08 | −0.0065 | −0.0020 | −0.0010 |
| −0.06 | −0.0038 | −0.0012 | −0.0006 |
| −0.04 | −0.0018 | −0.0006 | −0.0004 |
| −0.02 | −0.0006 | −0.0003 | −0.0003 |
| 0.00 | −0.0002 | −0.0002 | −0.0002 |
| 0.02 | −0.0006 | −0.0003 | −0.0003 |
| 0.04 | −0.0018 | −0.0006 | −0.0004 |
| 0.06 | −0.0038 | −0.0012 | −0.0006 |
| 0.08 | −0.0065 | −0.0020 | −0.0010 |
| 0.10 | −0.0099 | −0.0031 | −0.0014 |
| 0.12 | −0.0138 | −0.0044 | −0.0021 |
| 0.14 | −0.0180 | −0.0060 | −0.0028 |
| 0.16 | −0.0224 | −0.0079 | −0.0037 |
| 0.18 | −0.0268 | −0.0100 | −0.0047 |
| 0.20 | −0.0309 | −0.0124 | −0.0057 |
| 0.22 | −0.0346 | −0.0151 | −0.0067 |
| 0.24 | −0.0375 | −0.0180 | −0.0077 |

Its rise is its mean move away from the gap at ±0.04 Å⁻¹, and a parabola has m/mₑ = 3.81 eV Å² × k² over that rise. These masses are the fitted series' at this one point, and the next section's average over all the warm carriers. A rise that is smaller than the fit's miss of 0.7 meV gives only a rough one.

| Along | Rise (meV) | Mass (mₑ) |
| --- | --- | --- |
| [−1 0 −2] | 1.60 | 3.8 |
| (−0.89, −0.03, 0.46) | 0.40 | 15 |
| [1 −2 0] | 0.20 | flat |

The band at the electrons' edge, in eV from that edge, through k = (0, 0, 0):

| Distance (Å⁻¹) | Along [−1 −2 0] | Along (−0.91, 0.38, −0.19) | Along [−1 0 2] |
| --- | --- | --- | --- |
| −0.24 | 0.4578 | 0.2882 | 0.0595 |
| −0.22 | 0.4099 | 0.2537 | 0.0523 |
| −0.20 | 0.3557 | 0.2186 | 0.0450 |
| −0.18 | 0.2989 | 0.1838 | 0.0378 |
| −0.16 | 0.2429 | 0.1501 | 0.0308 |
| −0.14 | 0.1905 | 0.1182 | 0.0243 |
| −0.12 | 0.1430 | 0.0891 | 0.0183 |
| −0.10 | 0.1013 | 0.0632 | 0.0130 |
| −0.08 | 0.0659 | 0.0412 | 0.0084 |
| −0.06 | 0.0375 | 0.0235 | 0.0048 |
| −0.04 | 0.0168 | 0.0105 | 0.0022 |
| −0.02 | 0.0042 | 0.0027 | 0.0005 |
| 0.00 | 0.0000 | 0.0000 | 0.0000 |
| 0.02 | 0.0042 | 0.0027 | 0.0005 |
| 0.04 | 0.0168 | 0.0105 | 0.0022 |
| 0.06 | 0.0375 | 0.0235 | 0.0048 |
| 0.08 | 0.0659 | 0.0412 | 0.0084 |
| 0.10 | 0.1013 | 0.0632 | 0.0130 |
| 0.12 | 0.1430 | 0.0891 | 0.0183 |
| 0.14 | 0.1905 | 0.1182 | 0.0243 |
| 0.16 | 0.2429 | 0.1501 | 0.0308 |
| 0.18 | 0.2989 | 0.1838 | 0.0378 |
| 0.20 | 0.3557 | 0.2186 | 0.0450 |
| 0.22 | 0.4099 | 0.2537 | 0.0523 |
| 0.24 | 0.4578 | 0.2882 | 0.0595 |

Its rises and masses are found in the same way.

| Along | Rise (meV) | Mass (mₑ) |
| --- | --- | --- |
| [−1 −2 0] | 16.80 | 0.36 |
| (−0.91, 0.38, −0.19) | 10.50 | 0.58 |
| [−1 0 2] | 2.20 | 2.8 |

### Effective masses

The mass that counts for conduction averages over every valley and band that the carriers occupy. With one time τ between collisions, σ = ne²τ/m, so the calculated σ/τ and n give the tensor 1/m without any knowledge of τ.

For holes at 300 K, BoltzTraP2 returned these densities and conductivities, with σ/τ in 10¹⁶ S/(m s):

| Fermi level into the band (eV) | Holes per cm³ | xx | xy | xz | yy | yz | zz |
| --- | --- | --- | --- | --- | --- | --- | --- |
| −0.290 | 1.03×10¹⁶ | 0.0019 | 0.0001 | 0.0007 | 0.0007 | 0.0001 | 0.0028 |
| −0.270 | 2.24×10¹⁶ | 0.0040 | 0.0002 | 0.0015 | 0.0016 | 0.0002 | 0.0062 |
| −0.250 | 4.86×10¹⁶ | 0.0087 | 0.0004 | 0.0033 | 0.0034 | 0.0005 | 0.0133 |
| −0.230 | 1.05×10¹⁷ | 0.0190 | 0.0008 | 0.0071 | 0.0073 | 0.0010 | 0.0289 |
| −0.210 | 2.28×10¹⁷ | 0.0411 | 0.0017 | 0.0153 | 0.0158 | 0.0021 | 0.0626 |
| −0.190 | 4.94×10¹⁷ | 0.0891 | 0.0037 | 0.0331 | 0.0343 | 0.0046 | 0.1357 |
| −0.170 | 1.07×10¹⁸ | 0.1930 | 0.0081 | 0.0718 | 0.0743 | 0.0101 | 0.2941 |
| −0.150 | 2.32×10¹⁸ | 0.4179 | 0.0175 | 0.1555 | 0.1609 | 0.0217 | 0.6367 |
| −0.130 | 5.03×10¹⁸ | 0.9037 | 0.0379 | 0.3361 | 0.3480 | 0.0469 | 1.3771 |
| −0.110 | 1.09×10¹⁹ | 1.9488 | 0.0818 | 0.7242 | 0.7514 | 0.1008 | 2.9703 |
| −0.090 | 2.34×10¹⁹ | 4.1780 | 0.1755 | 1.5501 | 1.6150 | 0.2139 | 6.3709 |
| −0.070 | 5.01×10¹⁹ | 8.8463 | 0.3723 | 3.2707 | 3.4379 | 0.4436 | 13.5025 |

Between those rows, the 1.0×10¹⁷ holes per cm³ of a net doping of 10¹⁷ have this σ/τ, in the same unit:

```
    0.018017     0.000756     0.006705
    0.000756     0.006932     0.000939
    0.006705     0.000939     0.027450
```

Dividing by ne²/mₑ = 0.2818, also in that unit, gives 1/m in 1/mₑ:

```
    0.06394     0.00268     0.02379
    0.00268     0.02460     0.00333
    0.02379     0.00333     0.09741
```

Its principal masses are 9.1 along [1 0 2], 19 along (0.89, 0.03, −0.46) and over 30 along [−1 2 0]. The conductivity mass of grains side by side is their harmonic mean, 16.1 mₑ. The Fermi level lies 0.231 eV from the edge, inside the gap, where one parabolic band of free electrons would hold 3.26×10¹⁵ per cm³. The density-of-states mass is therefore (1.00×10¹⁷/3.26×10¹⁵)^(2/3) = 9.80 mₑ.

With four different tenths of the k-points left out of the fit, though never the two at the edges, the conductivity mass is 16.25, 16.21, 16.18 and 16.15. Its largest change, 0.12 mₑ, is taken as the error from the sampling.

For electrons at 300 K, BoltzTraP2 returned these densities and conductivities, with σ/τ in 10¹⁶ S/(m s):

| Fermi level into the band (eV) | Electrons per cm³ | xx | xy | xz | yy | yz | zz |
| --- | --- | --- | --- | --- | --- | --- | --- |
| −0.200 | 1.01×10¹⁶ | 0.0437 | 0.0118 | 0.0068 | 0.0682 | −0.0005 | 0.0075 |
| −0.180 | 2.19×10¹⁶ | 0.0947 | 0.0255 | 0.0148 | 0.1479 | −0.0011 | 0.0163 |
| −0.160 | 4.75×10¹⁶ | 0.2051 | 0.0553 | 0.0320 | 0.3205 | −0.0023 | 0.0354 |
| −0.140 | 1.03×10¹⁷ | 0.4442 | 0.1197 | 0.0694 | 0.6941 | −0.0049 | 0.0767 |
| −0.120 | 2.23×10¹⁷ | 0.9611 | 0.2590 | 0.1500 | 1.5019 | −0.0107 | 0.1659 |
| −0.100 | 4.81×10¹⁷ | 2.0751 | 0.5594 | 0.3236 | 3.2434 | −0.0230 | 0.3577 |
| −0.080 | 1.04×10¹⁸ | 4.4604 | 1.2033 | 0.6939 | 6.9742 | −0.0492 | 0.7671 |
| −0.060 | 2.21×10¹⁸ | 9.4984 | 2.5665 | 1.4702 | 14.8638 | −0.1041 | 1.6252 |
| −0.040 | 4.63×10¹⁸ | 19.8530 | 5.3817 | 3.0407 | 31.1198 | −0.2148 | 3.3612 |
| −0.020 | 9.40×10¹⁸ | 40.0902 | 10.9356 | 6.0136 | 63.0469 | −0.4223 | 6.6473 |
| 0.000 | 1.81×10¹⁹ | 76.5485 | 21.1147 | 11.0522 | 121.0880 | −0.7663 | 12.2168 |
| +0.020 | 3.27×10¹⁹ | 135.4270 | 38.0241 | 18.3551 | 216.2510 | −1.2402 | 20.2918 |
| +0.040 | 5.43×10¹⁹ | 219.8110 | 63.2723 | 27.1506 | 355.7680 | −1.7453 | 30.0342 |
| +0.060 | 8.36×10¹⁹ | 328.0960 | 97.4281 | 35.9485 | 540.3660 | −2.1142 | 39.8375 |

Between those rows, the 1.0×10¹⁷ electrons per cm³ of a net doping of 10¹⁷ have this σ/τ, in the same unit:

```
    0.4314     0.1162     0.0674
    0.1162     0.6741    -0.0048
    0.0674    -0.0048     0.0745
```

Dividing by ne²/mₑ = 0.2818, also in that unit, gives 1/m in 1/mₑ:

```
    1.531     0.413     0.239
    0.413     2.392    -0.017
    0.239    -0.017     0.264
```

Its principal masses are 0.39 along [1 2 0], 0.71 along (0.91, −0.38, 0.19) and 4.6 along [−1 0 2]. The conductivity mass of grains side by side is their harmonic mean, 0.716 mₑ. The Fermi level lies 0.141 eV from the edge, inside the gap, where one parabolic band of free electrons would hold 1.08×10¹⁷ per cm³. The density-of-states mass is therefore (1.00×10¹⁷/1.08×10¹⁷)^(2/3) = 0.949 mₑ.

With four different tenths of the k-points left out of the fit, though never the two at the edges, the conductivity mass is 0.7164, 0.7163, 0.7172 and 0.7166. Its largest change, 7.9×10⁻⁴ mₑ, is taken as the error from the sampling. BoltzTraP2's four fits and sums, for both carriers, took 16 s on 4 CPUs (AMD EPYC).

Hotter carriers reach further from the edge, where a band is no longer a parabola and other valleys begin:

| Carriers | T (K) | Lightest | Middle | Heaviest | Conductivity mass | Density-of-states mass |
| --- | --- | --- | --- | --- | --- | --- |
| holes | 300 | 9.09 | 19.4 | over 30 | 16.1 | 9.80 |
| holes | 600 | 17.9 | over 30 | over 30 | over 30 | 8.70 |
| holes | 900 | 26.3 | over 30 | over 30 | over 30 | 7.78 |
| electrons | 300 | 0.391 | 0.709 | 4.61 | 0.716 | 0.949 |
| electrons | 600 | 0.424 | 0.866 | 7.16 | 0.822 | 1.00 |
| electrons | 900 | 0.484 | 1.08 | 9.45 | 0.967 | 1.04 |

### The undoped crystal

A band holds carriers as N = 2(m kT/2πħ²)^(3/2) levels at its edge would, with m the density-of-states mass above. Heat then excites nᵢ = √(N_c N_v) exp(−E_g/2kT) of each kind. The gap is 1.826 + 2.557 = 4.383 eV, with the correction from the dielectric-dependent hybrid of r²SCAN, and is kept at its value for atoms at rest. Hybrids differ in how much exact exchange they mix in, and so in the gap. In the calculation of this polymorph's optics, HSE06 widens it by 3.055 − 1.794 = 1.261 eV. That would multiply nᵢ at 300 K by exp((2.557 − 1.261) eV/2kT), which is about 7.7×10¹⁰, and shows how uncertain nᵢ is.

| T (K) | N_c (per cm³) | N_v (per cm³) | E_g/2kT | nᵢ (per cm³) | Fermi level above the valence top (eV) |
| --- | --- | --- | --- | --- | --- |
| 300 | 2.32×10¹⁹ | 7.69×10²⁰ | 84.78 | 2.03×10⁻¹⁷ | 2.237 |
| 600 | 7.11×10¹⁹ | 1.82×10²¹ | 42.39 | 140 | 2.275 |
| 900 | 1.38×10²⁰ | 2.83×10²¹ | 28.26 | 3.33×10⁸ | 2.309 |

### The Hall effect

With one kind of carrier alone, a Hall measurement gives n/r in place of the carriers' density n. With one time between collisions, the factor r is 1 for a single parabolic band, and departs from it where bands are warped or where light and heavy carriers conduct together. The sums were taken on a mesh of 75×55×49. For each carrier, S is the sum of v²(−∂f/∂E) along an axis, in 1/mₑ, and A is that of the slopes times the band's curvature in the plane of two axes, in 1/mₑ². For a field along axis 3, r₃ = A₁₂/(S₁S₂), and likewise for the others. None is given where the carriers would have to move along an axis with a mass over 3, since they would hop. A time that changes with energy would raise r. The fit and these sums took 9 s on 16 CPUs (AMD EPYC).

For electrons, axes 1, 2 and 3 lie along [−1 −2 0], (−0.91, 0.38, −0.19) and [−1 0 2].

| T (K) | Per cm³ | S₁ | S₂ | S₃ | A₂₃ | A₁₃ | A₁₂ | r₃ |
| --- | --- | --- | --- | --- | --- | --- | --- | --- |
| 300 | 10¹⁷ | 2.561 | 1.411 | 0.2168 | 0.2901 | 0.5631 | 3.641 | 1.01 |
| 300 | 10¹⁹ | 2.546 | 1.388 | 0.2072 | 0.2695 | 0.5352 | 3.562 | 1.01 |
| 300 | 10²⁰ | 2.439 | 1.222 | 0.1446 | 0.1352 | 0.3554 | 3.006 | 1.01 |
| 600 | 10¹⁷ | 2.355 | 1.151 | 0.1439 | 0.1324 | 0.3460 | 2.789 | 1.03 |
| 600 | 10¹⁹ | 2.345 | 1.140 | 0.1407 | 0.1254 | 0.3364 | 2.751 | 1.03 |
| 600 | 10²⁰ | 2.263 | 1.044 | 0.1177 | 0.07549 | 0.2666 | 2.439 | 1.03 |
| 900 | 10¹⁷ | 2.064 | 0.9252 | 0.1120 | 0.06705 | 0.2380 | 2.106 | 1.11 |
| 900 | 10¹⁹ | 2.054 | 0.9171 | 0.1106 | 0.06417 | 0.2335 | 2.081 | 1.11 |
| 900 | 10²⁰ | 1.969 | 0.8473 | 0.1003 | 0.04250 | 0.1988 | 1.868 | 1.12 |

### Limits

A mass's error bar is its largest change when a tenth of the k-points is left out of the fit. That covers the sampling alone, and not the functional or the model. Along [−1 0 2] the electrons' mass is over 3, so their motion that way would be by hopping, and band transport's values along it aren't to be believed. Spin–orbit coupling is left out of S7, though heavy elements make up much of a band edge in the run that relaxed the cell, so that side's mass is uncertain. No Boltzmann mobility is given for holes. The holes' conductivity mass is over 3 electron masses, so they would go only about an atomic spacing between collisions, and band transport doesn't describe them. No Boltzmann mobility is given for electrons. It would need the static permittivity and the elastic constants of this cell from DFT. Whether the crystal can be doped is a question for its defects.
